# Simulated properties of Sr3Y13Al4, polymorph S14

Sr3Y13Al4 is treated as an alloy, with no charges. A structure search gave the polymorphs and their orderings their names. “The learned potential” is the interatomic potential of that search. Our DFT code, like VASP, is a plane-wave DFT code. These logs supplement a report on the compound, whose other calculations supply the inputs that aren't derived here.

S14, an ordered state, as relaxed in r²SCAN+rVV10 with no U, in fractional coordinates:
P1; a 3.777, b 6.601, c 27.052, α 87.0, β 86.0, γ 73.4
Sr 0.656 0.201 0.551
Sr 0.426 0.736 0.476
Sr 0.195 0.269 0.403
Y 0.567 0.834 0.096
Y 0.897 0.657 0.616
Y 0.915 0.214 0.022
Y 0.196 0.689 0.986
Y 0.266 0.695 0.842
Y 0.543 0.069 0.911
Y 0.013 0.239 0.803
Y 0.155 0.080 0.677
Y 0.402 0.544 0.719
Y 0.955 0.822 0.330
Y 0.706 0.364 0.287
Y 0.095 0.665 0.205
Y 0.843 0.209 0.166
Al 0.261 0.451 0.091
Al 0.850 0.452 0.916
Al 0.707 0.893 0.761
Al 0.402 0.010 0.248
Sr has 12 neighbours at 3.70–4.41 Å; Y has 10 to 13 neighbours at 3.08–4.32 Å (uncounted ones from 3.40); Al has 8 neighbours at 3.08–3.40 Å.

A calculation below may use another cell or other axes, or relax the structure again.

## Magnetism of Sr3Y13Al4, polymorph S14

These runs are our DFT code's, and start from VASP's structure. Unless another functional is named they are based on r²SCAN, with a Hubbard U where the polymorph has one.

These runs look for the magnetic ground state. They fix a Hubbard U, try several fillings of the open shells, and go on to compare spin orders where there are any to compare.

Starting structure, polymorph S14, as r²SCAN+rVV10 relaxed it
atoms  volume (Å³ an atom)
20     32.221

The state that goes on, after relaxation of the cell and atoms in r²SCAN+D4, polymorph S14
state    atoms  volume (Å³ an atom)  space group  E (eV)        gap (eV)  moments (μB)
start 1  20     32.224               Cm           -63007.75607  0.0       Sr +0.10,+0.09,-0.06 Y |m| 0.02 to 0.51

The primitive cell to which the supercells and wavevectors below refer, and its spins, polymorph S14
a =   3.7534  -0.0000   0.0003  (Å; length 3.753)
b =   1.8764   6.3208  -0.0008  (Å; length 6.593)
c =   1.8739   0.6891  27.1648  (Å; length 27.238)
element  fractional position   moment (μB)
Y        0.8790 0.6918 0.6166  +0.51
Y        0.9147 0.2178 0.0193  +0.31

The order that is called the lowest from here on, polymorph S14
uuuu in 101/010/002

Orders of polymorph S14 that are left out of that ranking and of the fit
supercell    spins     above parallel (meV a primitive cell)  why
100/010/001  ud        -461.707                               The parallel start in this cell ended well above those in other cells.
100/011/002  uddu      -427.960                               The parallel start in this cell ended well above those in other cells.
100/011/002  uudd      0.016                                  The parallel start in this cell ended well above those in other cells.
101/010/003  ududdu    -0.035                                 The parallel start in this cell ended well above those in other cells.
100/011/003  uududd    -421.823                               The parallel start in this cell ended well above those in other cells.
102/011/004  uududdud  0.016                                  The parallel start in this cell ended well above those in other cells.
101/010/004  uududdud  0.004                                  The parallel start in this cell ended well above those in other cells.
101/012/004  ududdudu  0.010                                  The parallel start in this cell ended well above those in other cells.
100/011/003  uuuddu    -423.774                               The parallel start in this cell ended well above those in other cells.
101/012/004  uududdud  0.012                                  The parallel start in this cell ended well above those in other cells.
102/011/004  uuuddddu  0.015                                  The parallel start in this cell ended well above those in other cells.
101/010/004  ududdudu  0.005                                  The parallel start in this cell ended well above those in other cells.
101/010/003  uuuuuu    -448.412                               The parallel start in this cell ended well above those in other cells.
100/011/004  udduuddu  -0.024                                 The parallel start in this cell ended well above those in other cells.
100/011/004  uudduudd  -0.019                                 The parallel start in this cell ended well above those in other cells.
101/010/003  uuuuuu    -448.411                               The parallel start in this cell ended well above those in other cells.
101/010/004  uuuudddd  0.002                                  The parallel start in this cell ended well above those in other cells.
101/012/004  uuuudddd  0.004                                  The parallel start in this cell ended well above those in other cells.
102/011/004  uuuudddd  0.014                                  The parallel start in this cell ended well above those in other cells.
100/011/004  uuddduud  -0.019                                 The parallel start in this cell ended well above those in other cells.

The lowest order after its own relaxation in r²SCAN+D4, polymorph S14. A supercell has its own k-mesh, so this energy doesn't compare with the primitive cell's
state         atoms  volume (Å³ an atom)  space group  E (eV)         gap (eV)  moments (μB)
lowest order  40     32.224               Cm           -126015.51138  0.0       Sr +0.10,+0.09,-0.06,+0.10,+0.09,-0.06 Y |m| 0.02 to 0.51



Our DFT code, the lowest of the runs with spin–orbit coupling, polymorph S14. Fully relativistic potentials give this energy a zero of its own
Magnetization: |M| = 8.3660 μB,  M = (-1.0648, +4.1846, +7.1655) μB
E sigma→0 (E₀):  -125863.505435 eV

On the structure relaxed in r2SCAN+D4, polymorph S14 (40 atoms, Cm, 32.224 Å³ an atom). The gaps are between the points of a coarse k-mesh, and so are upper limits
method and order         E (eV)         gap (eV)  net moment (μB)  moments (μB)
r2SCAN+D4, lowest order  -126015.60297  0.0       6.96             Sr +0.10,+0.08,-0.07,+0.10,+0.08,-0.07 Y |m| 0.02 to 0.48
HSE06+D4, lowest order   -125725.67001  0.0       4.95             Y |m| 0.01 to 0.47
runs in which some moments turned over or changed size, to under a third, and which so ended in another state than they started in: the second row

The lowest order's own cell after that relaxation, and its moments over 0.3 μB, polymorph S14
a =   1.8764   6.3208  -0.0008  (Å; length 6.593)
b =  -7.5068   0.0001  -0.0006  (Å; length 7.507)
c =  -1.8795   0.6891  27.1645  (Å; length 27.238)
element  fractional position   moment (μB)
Y        0.6918 0.7522 0.6166  +0.51
Y        0.2178 0.0330 0.0193  +0.31
Y        0.6773 0.9063 0.9868  +0.30
Y        0.6918 0.2522 0.6166  +0.51
Y        0.2178 0.5330 0.0193  +0.31
Y        0.6773 0.4063 0.9868  +0.30

### Limits

An order is the lowest only among the collinear ones that were tried, and on the one state of the open shells that they started from. Any temperature is for classical spins with fitted couplings. For an open f shell that isn't half filled, those leave out the shell's large anisotropy, and the temperature is no prediction.

## Charges and bonding of Sr3Y13Al4 in polymorph S14

It is one ordered structure, in space group Cm.

Bader's analysis divides space at the surfaces across which the electron density has no gradient, so that each nucleus has a basin. The basins were found in the density of all electrons, rebuilt from the projector-augmented waves, with the weights of Yu and Trinkle in critic2. The smooth valence density was then added up in them, since a grid can't resolve the cusps at the nuclei.

The cell has 20 atoms, and these vectors in Å, which fix the axes x, y and z and all fractional coordinates: a₁ = (3.7767, -0.0011, -0.0006); a₂ = (1.8864, 6.3257, 0.0234); a₃ = (1.8786, 0.7953, 26.9748). The density is that of r²SCAN+rVV10 in VASP at 600 eV, on a 9×5×2 mesh of k-points, and is tabulated on a grid of 64×120×480 points.

```
       N       E                     dE             d eps       ncg     rms          rms(c)
DAV:   1    -0.144180986848E+04   -0.14418E+04   -0.82954E+03 18024   0.165E+02    0.240E+02
DAV:   2    -0.636728601267E+04   -0.49255E+04   -0.11925E+05 18632   0.460E+02    0.639E+02
DAV:   3    -0.244026682934E+04    0.39270E+04   -0.62088E+03 14896   0.257E+02    0.560E+02
DAV:   4    -0.851945455425E+03    0.15883E+04   -0.24858E+03 16944   0.942E+01    0.311E+02
DAV:   5    -0.368044347253E+03    0.48390E+03   -0.13037E+04 18032   0.143E+02    0.508E+02
DAV:   6    -0.618342644140E+03   -0.25030E+03   -0.23223E+03 13512   0.102E+02    0.372E+02
DAV:   7    -0.654368003080E+03   -0.36025E+02   -0.20277E+02 15088   0.293E+01    0.160E+02
DAV:   8    -0.513428903983E+03    0.14094E+03   -0.20937E+03 15392   0.321E+01    0.143E+02
DAV:   9    -0.404080517178E+03    0.10935E+03   -0.59660E+02 14208   0.295E+01    0.118E+02
DAV:  10    -0.387074544049E+03    0.17006E+02   -0.23758E+02 14728   0.187E+01    0.107E+02
DAV:  11    -0.368645390254E+03    0.18429E+02   -0.69504E+01 14816   0.112E+01    0.800E+01
DAV:  12    -0.366271901372E+03    0.23735E+01   -0.19461E+01 13920   0.727E+00    0.766E+01
DAV:  13    -0.365562817331E+03    0.70908E+00   -0.25203E+00 13688   0.254E+00    0.763E+01
DAV:  14    -0.365546731172E+03    0.16086E-01   -0.14546E+00 14176   0.129E+00    0.765E+01
DAV:  15    -0.365232337536E+03    0.31439E+00   -0.70046E-02 13456   0.610E-01    0.763E+01
DAV:  16    -0.364412597521E+03    0.81974E+00   -0.50986E+00 12824   0.231E+00    0.769E+01
DAV:  17    -0.364093627218E+03    0.31897E+00   -0.14595E+00 13584   0.198E+00    0.775E+01
DAV:  18    -0.360301980172E+03    0.37916E+01   -0.15888E+00 13480   0.230E+00    0.708E+01
DAV:  19    -0.353410379304E+03    0.68916E+01   -0.92106E+00 13736   0.535E+00    0.555E+01
DAV:  20    -0.352480063156E+03    0.93032E+00   -0.26061E+00 14136   0.292E+00    0.531E+01
DAV:  21    -0.352404630359E+03    0.75433E-01   -0.26686E-01 14040   0.115E+00    0.529E+01
DAV:  22    -0.351174615838E+03    0.12300E+01   -0.94154E-01 13216   0.198E+00    0.521E+01
DAV:  23    -0.350871780718E+03    0.30284E+00   -0.14580E+00 14024   0.188E+00    0.517E+01
DAV:  24    -0.350261210822E+03    0.61057E+00   -0.20785E+00 13192   0.188E+00    0.519E+01
DAV:  25    -0.350178357261E+03    0.82854E-01   -0.29097E-01 14016   0.121E+00    0.527E+01
DAV:  26    -0.350186764693E+03   -0.84074E-02   -0.15195E-01 13088   0.756E-01    0.539E+01
DAV:  27    -0.350057078350E+03    0.12969E+00   -0.21536E-01 13968   0.102E+00    0.555E+01
DAV:  28    -0.349850258428E+03    0.20682E+00   -0.48574E-01 13736   0.140E+00    0.592E+01
DAV:  29    -0.349881193621E+03   -0.30935E-01   -0.38265E-01 14248   0.140E+00    0.635E+01
DAV:  30    -0.349971854448E+03   -0.90661E-01   -0.90958E-02 13832   0.663E-01    0.649E+01
DAV:  31    -0.350065498544E+03   -0.93644E-01   -0.54820E-02 13576   0.504E-01    0.664E+01
DAV:  32    -0.350167738536E+03   -0.10224E+00   -0.31613E-02 13496   0.412E-01    0.685E+01
DAV:  33    -0.350216298970E+03   -0.48560E-01   -0.78200E-02 11840   0.617E-01    0.723E+01
DAV:  34    -0.350380810236E+03   -0.16451E+00   -0.71935E-02 14048   0.565E-01    0.759E+01
DAV:  35    -0.350268776413E+03    0.11203E+00   -0.77683E-02 11920   0.540E-01    0.718E+01
DAV:  36    -0.350351751787E+03   -0.82975E-01   -0.21164E-02 13664   0.247E-01    0.734E+01
DAV:  37    -0.350443461552E+03   -0.91710E-01   -0.13367E-02 13296   0.255E-01    0.757E+01
DAV:  38    -0.350256941372E+03    0.18652E+00   -0.58765E-02 12744   0.420E-01    0.717E+01
DAV:  39    -0.350200391611E+03    0.56550E-01   -0.10706E-02 13808   0.238E-01    0.700E+01
DAV:  40    -0.349645182080E+03    0.55521E+00   -0.39207E-01 12496   0.151E+00    0.541E+01
DAV:  41    -0.349507029964E+03    0.13815E+00   -0.17759E-01 13568   0.962E-01    0.451E+01
DAV:  42    -0.349196522212E+03    0.31051E+00   -0.25380E-01 13240   0.104E+00    0.340E+01
DAV:  43    -0.349189462460E+03    0.70598E-02   -0.23408E-02 13328   0.357E-01    0.326E+01
DAV:  44    -0.349190507949E+03   -0.10455E-02   -0.13302E-03 15496   0.962E-02    0.323E+01
DAV:  45    -0.349140381834E+03    0.50126E-01   -0.30302E-02 12720   0.464E-01    0.314E+01
DAV:  46    -0.348852221167E+03    0.28816E+00   -0.65285E-01 13024   0.170E+00    0.202E+01
DAV:  47    -0.348938018534E+03   -0.85797E-01   -0.11720E+00 13312   0.305E+00    0.271E+01
DAV:  48    -0.348905859640E+03    0.32159E-01   -0.14065E-01 13304   0.977E-01    0.336E+01
DAV:  49    -0.348903683779E+03    0.21759E-02   -0.12966E-02 14160   0.299E-01    0.315E+01
DAV:  50    -0.348930812185E+03   -0.27128E-01   -0.31083E-02 12096   0.497E-01    0.263E+01
DAV:  51    -0.348815007542E+03    0.11580E+00   -0.20885E-01 13136   0.105E+00    0.127E+01
DAV:  52    -0.348764718943E+03    0.50289E-01   -0.40426E-01 14072   0.155E+00    0.788E+00
DAV:  53    -0.348766751652E+03   -0.20327E-02   -0.65191E-02 13712   0.654E-01    0.728E+00
DAV:  54    -0.348765593037E+03    0.11586E-02   -0.26511E-02 13280   0.547E-01    0.754E+00
DAV:  55    -0.348754709461E+03    0.10884E-01   -0.35747E-02 13000   0.519E-01    0.834E+00
DAV:  56    -0.348755010152E+03   -0.30069E-03   -0.51898E-03 12080   0.221E-01    0.718E+00
DAV:  57    -0.348748466629E+03    0.65435E-02   -0.69634E-02 12720   0.682E-01    0.719E+00
DAV:  58    -0.348746032488E+03    0.24341E-02   -0.15059E-02 12888   0.301E-01    0.610E+00
DAV:  59    -0.348741858563E+03    0.41739E-02   -0.66711E-03 13576   0.191E-01    0.469E+00
DAV:  60    -0.348737600100E+03    0.42585E-02   -0.97034E-03 13600   0.233E-01    0.279E+00
DAV:  61    -0.348734881883E+03    0.27182E-02   -0.13915E-02 13888   0.361E-01    0.232E+00
DAV:  62    -0.348734950387E+03   -0.68504E-04   -0.93331E-03 13592   0.303E-01    0.460E+00
DAV:  63    -0.348733655014E+03    0.12954E-02   -0.46027E-03 13312   0.146E-01    0.509E+00
DAV:  64    -0.348733103044E+03    0.55197E-03   -0.27267E-03 13664   0.145E-01    0.417E+00
DAV:  65    -0.348732964242E+03    0.13880E-03   -0.86583E-04 13312   0.810E-02    0.365E+00
DAV:  66    -0.348732814647E+03    0.14960E-03   -0.88591E-04 13128   0.802E-02    0.341E+00
DAV:  67    -0.348732757517E+03    0.57130E-04   -0.75769E-04 13232   0.719E-02    0.282E+00
DAV:  68    -0.348732573448E+03    0.18407E-03   -0.33556E-04 13584   0.519E-02    0.244E+00
DAV:  69    -0.348732509641E+03    0.63808E-04   -0.12031E-04 13376   0.386E-02    0.203E+00
DAV:  70    -0.348732357923E+03    0.15172E-03   -0.27969E-04 13528   0.590E-02    0.118E+00
DAV:  71    -0.348732319032E+03    0.38890E-04   -0.12073E-04 13904   0.377E-02    0.719E-01
DAV:  72    -0.348732292694E+03    0.26338E-04   -0.10838E-04 12952   0.395E-02    0.165E-01
DAV:  73    -0.348732290982E+03    0.17121E-05   -0.43128E-05 11736   0.188E-02
   1 F= -.34873229E+03 E0= -.34867388E+03  d E =-.116831E+00
```

This is critic2's table, with the atoms in order of atomic number. Volumes are in bohr³, each of 0.14818 Å³. The last column has the valence electrons in each basin, and the columns cp, ncp and mult, which label the sites, aren't used. Nor are Pop and Lap, the sums of the whole density and its Laplacian, which the cusps spoil.

```
* Integrated atomic properties
# Integrable properties 1 to 4
# Id   cp   ncp   Name  Z   mult     Volume            Pop             Lap          electrons
  1    1    1      Al   13  --   2.60730340E+02  1.52656457E+01  6.95812746E-03  5.19770045E+00
  2    2    2      Al   13  --   2.60330254E+02  1.50844210E+01 -2.46761769E-01  5.19621353E+00
  3    3    3      Al   13  --   2.62595536E+02  1.52882902E+01  2.89390650E-01  5.24848104E+00
  4    4    4      Al   13  --   2.67971975E+02  1.53346228E+01  3.71337120E-01  5.27607505E+00
  5    5    5      Sr   38  --   2.18080050E+02  3.68247043E+01  3.77525493E-01  9.26298686E+00
  6    6    6      Sr   38  --   2.50252440E+02  3.60185664E+01  2.85167198E-02  9.43577190E+00
  7    7    7      Sr   38  --   2.17820000E+02  3.58433431E+01 -4.87568606E-02  9.28083147E+00
  8    8    8      Y    39  --   1.60388212E+02  3.81283425E+01 -2.21398668E-01  1.00309362E+01
  9    9    9      Y    39  --   3.50251713E+02  3.82909559E+01 -2.54502324E-01  1.16383764E+01
  10   10   10     Y    39  --   1.65814663E+02  3.66017616E+01  2.26234060E-02  1.01249409E+01
  11   11   11     Y    39  --   1.64151421E+02  3.66127663E+01 -9.72590753E-04  1.00984096E+01
  12   12   12     Y    39  --   1.61620516E+02  3.75986063E+01  5.07069044E-02  1.01506603E+01
  13   13   13     Y    39  --   1.59347227E+02  3.68910303E+01  1.31383276E-01  1.00238442E+01
  14   14   14     Y    39  --   1.54910699E+02  3.66725958E+01  3.13336749E-02  1.00144840E+01
  15   15   15     Y    39  --   2.09003944E+02  3.80380270E+01  5.62569542E-03  1.04526404E+01
  16   16   16     Y    39  --   2.04304722E+02  3.81483642E+01 -4.28395687E-01  1.07891720E+01
  17   17   17     Y    39  --   3.09300073E+02  3.80880202E+01  3.44707895E-02  1.12966797E+01
  18   18   18     Y    39  --   2.14539933E+02  3.83499798E+01 -4.00183877E-01  1.07295966E+01
  19   19   19     Y    39  --   1.54153788E+02  3.73747300E+01  1.99040971E-01  1.00231796E+01
  20   20   20     Y    39  --   1.58681117E+02  3.72324979E+01  7.11130290E-02  1.00974645E+01
  21    --   --    ??   --  --   1.97622952E+01  2.92073460E-01 -5.65596337E-03  2.92009757E-01
  22    --   --    ??   --  --   1.97112545E+01  2.68607537E-01 -9.85197646E-03  2.68636574E-01
  23    --   --    ??   --  --   5.09636710E+00  7.09005077E-02 -3.54613975E-03  7.09092032E-02
------------------------------------------------------------------------------------------------
  Sum                            4.34881854E+03  6.58318853E+02 -2.76146293E-14  1.85000000E+02
```

critic2 took 10.7 s, reading the grids included, with 16 threads (AMD EPYC).

The basins hold 185.000 of the cell's 185 valence electrons, and fill 644.43 of its 644.43 Å³. An atom's charge is the valence count that the calculation gives it, less the electrons N in its basin. Its radius is that of a sphere of the basin's volume.

| Site | Atoms | Fractional position | Valence | N | Charge (e) | Volume (Å³) | Radius (Å) |
| --- | --- | --- | --- | --- | --- | --- | --- |
| Sr1 | 1 | 0.656 0.201 0.551 | 10 | 9.263 | +0.737 | 32.32 | 1.98 |
| Sr2 | 1 | 0.426 0.736 0.476 | 10 | 9.436 | +0.564 | 37.08 | 2.07 |
| Sr3 | 1 | 0.195 0.269 0.403 | 10 | 9.281 | +0.719 | 32.28 | 1.98 |
| Y1 | 1 | 0.567 0.834 0.096 | 11 | 10.031 | +0.969 | 23.77 | 1.78 |
| Y2 | 1 | 0.897 0.657 0.616 | 11 | 11.638 | -0.638 | 51.90 | 2.31 |
| Y3 | 1 | 0.915 0.214 0.022 | 11 | 10.125 | +0.875 | 24.57 | 1.80 |
| Y4 | 1 | 0.196 0.689 0.986 | 11 | 10.098 | +0.902 | 24.32 | 1.80 |
| Y5 | 1 | 0.266 0.695 0.842 | 11 | 10.151 | +0.849 | 23.95 | 1.79 |
| Y6 | 1 | 0.543 0.069 0.911 | 11 | 10.024 | +0.976 | 23.61 | 1.78 |
| Y7 | 1 | 0.013 0.239 0.803 | 11 | 10.014 | +0.986 | 22.96 | 1.76 |
| Y8 | 1 | 0.155 0.080 0.677 | 11 | 10.453 | +0.547 | 30.97 | 1.95 |
| Y9 | 1 | 0.402 0.544 0.719 | 11 | 10.789 | +0.211 | 30.27 | 1.93 |
| Y10 | 1 | 0.955 0.822 0.330 | 11 | 11.297 | -0.297 | 45.83 | 2.22 |
| Y11 | 1 | 0.706 0.364 0.287 | 11 | 10.730 | +0.270 | 31.79 | 1.97 |
| Y12 | 1 | 0.095 0.665 0.205 | 11 | 10.023 | +0.977 | 22.84 | 1.76 |
| Y13 | 1 | 0.843 0.209 0.166 | 11 | 10.098 | +0.902 | 23.51 | 1.78 |
| Al1 | 1 | 0.261 0.451 0.091 | 3 | 5.198 | -2.198 | 38.64 | 2.10 |
| Al2 | 1 | 0.850 0.452 0.916 | 3 | 5.196 | -2.196 | 38.58 | 2.10 |
| Al3 | 1 | 0.707 0.893 0.761 | 3 | 5.248 | -2.248 | 38.91 | 2.10 |
| Al4 | 1 | 0.402 0.010 0.248 | 3 | 5.276 | -2.276 | 39.71 | 2.12 |

The density also has 3 maxima away from the nuclei, whose 0.63 electrons a cell belong to no atom here. The largest holds 0.29.

For an error bar the charges were found again in r²SCAN with lighter settings: 500 eV, a 6×4×1 mesh, a grid of 54×96×384 points and no rVV10.

```
* Integrated atomic properties
# Integrable properties 1 to 4
# Id   cp   ncp   Name  Z   mult     Volume            Pop             Lap          electrons
  1    1    1      Al   13  --   2.60309250E+02  1.53857296E+01 -1.19683649E+00  5.18710485E+00
  2    2    2      Al   13  --   2.60002325E+02  1.51437122E+01 -2.49942371E-01  5.18832561E+00
  3    3    3      Al   13  --   2.62534909E+02  1.55169290E+01  7.98466797E-01  5.24706761E+00
  4    4    4      Al   13  --   2.67979132E+02  1.55740417E+01  1.48681831E+00  5.27671537E+00
  5    5    5      Sr   38  --   2.16134667E+02  3.56163173E+01 -2.66382424E-02  9.24779253E+00
  6    6    6      Sr   38  --   2.50084207E+02  3.60635063E+01 -2.32627057E-01  9.43476766E+00
  7    7    7      Sr   38  --   2.17109786E+02  3.59113739E+01 -1.15602634E-01  9.27614472E+00
  8    8    8      Y    39  --   1.62142168E+02  3.74235784E+01  6.82799380E-01  1.00562179E+01
  9    9    9      Y    39  --   3.53556395E+02  3.80449738E+01  3.25588372E-01  1.16676870E+01
  10   10   10     Y    39  --   1.65098280E+02  3.65237200E+01 -3.78916829E-02  1.01144628E+01
  11   11   11     Y    39  --   1.63865774E+02  3.65266253E+01  1.69879623E-01  1.00942390E+01
  12   12   12     Y    39  --   1.62171144E+02  3.66673068E+01 -6.34693340E-03  1.01621948E+01
  13   13   13     Y    39  --   1.60999973E+02  3.69227559E+01  3.65027918E-01  1.00478345E+01
  14   14   14     Y    39  --   1.55561400E+02  3.69935897E+01 -1.59997597E-01  1.00247806E+01
  15   15   15     Y    39  --   2.10730815E+02  3.76042633E+01 -4.33930259E-01  1.04765372E+01
  16   16   16     Y    39  --   2.03389572E+02  3.83715234E+01 -2.82488870E-01  1.07741623E+01
  17   17   17     Y    39  --   3.08008889E+02  3.79486151E+01 -2.13196618E-01  1.12786473E+01
  18   18   18     Y    39  --   2.14526623E+02  4.13946366E+01 -1.41381249E-01  1.07288909E+01
  19   19   19     Y    39  --   1.54757452E+02  4.50210328E+01  2.79094856E-01  1.00325123E+01
  20   20   20     Y    39  --   1.59357684E+02  3.65036248E+01 -8.06729206E-01  1.01105093E+01
  21    --   --    ??   --  --   1.73107917E+01  2.56599000E-01  6.55306302E-02  2.56461074E-01
  22    --   --    ??   --  --   1.20626083E+01  1.64809302E-01 -1.55319907E-01  1.64767408E-01
  23    --   --    ??   --  --   1.11246949E+01  1.52216405E-01 -1.14276768E-01  1.52177575E-01
------------------------------------------------------------------------------------------------
  Sum                            4.34881854E+03  6.65731480E+02  5.49772727E-12  1.85000000E+02
```

critic2 took 4.4 s, reading the grids included, with 16 threads (AMD EPYC).

The error bar is the size of the change in each element's mean. It covers the settings, but neither the functional nor the choice of how to divide space.

| Element | First run (e) | Lighter settings (e) | ± |
| --- | --- | --- | --- |
| Sr | +0.673 | +0.680 | 0.007 |
| Y | +0.579 | +0.572 | 0.008 |
| Al | -2.230 | -2.225 | 0.005 |

Hirshfeld's rule divides space otherwise. It shares the density at each point among the atoms in proportion to their free, neutral densities, and usually gives smaller charges. Here it was applied to the smooth valence density of the first run.

```
* Integrated atomic properties
# Integrable properties 1 to 4
# Id   cp   ncp   Name  Z   mult     Volume            Pop             Lap          electrons
  1    1    1      Al   13  --   1.42922653E+02  1.31999954E+01 -2.79616279E-01  3.18192090E+00
  2    2    2      Al   13  --   1.42791858E+02  1.30192808E+01 -2.81839205E-01  3.18108104E+00
  3    3    3      Al   13  --   1.41363041E+02  1.31400823E+01 -2.50472243E-01  3.15114837E+00
  4    4    4      Al   13  --   1.42531330E+02  1.31682599E+01 -2.57685307E-01  3.16010302E+00
  5    5    5      Sr   38  --   2.96487681E+02  3.75494746E+01  5.62226161E-02  9.98740781E+00
  6    6    6      Sr   38  --   3.12458828E+02  3.65512774E+01  5.02698116E-02  9.96825827E+00
  7    7    7      Sr   38  --   2.91401635E+02  3.65533607E+01  6.31302361E-02  9.99012116E+00
  8    8    8      Y    39  --   2.15579535E+02  3.90451444E+01  1.01420532E-01  1.09324909E+01
  9    9    9      Y    39  --   2.65569557E+02  3.76361478E+01 -4.58345408E-02  1.09833382E+01
  10   10   10     Y    39  --   2.13689810E+02  3.74246063E+01  1.01649727E-01  1.09288425E+01
  11   11   11     Y    39  --   2.13682913E+02  3.74616934E+01  1.01818894E-01  1.09284138E+01
  12   12   12     Y    39  --   2.06226525E+02  3.84115490E+01  1.05955493E-01  1.09386326E+01
  13   13   13     Y    39  --   2.15021079E+02  3.78181365E+01  1.02732681E-01  1.09356156E+01
  14   14   14     Y    39  --   2.09194021E+02  3.76121808E+01  1.04198968E-01  1.09375307E+01
  15   15   15     Y    39  --   2.35042893E+02  3.85556920E+01  3.54759844E-02  1.09582258E+01
  16   16   16     Y    39  --   2.13246681E+02  3.83806210E+01  4.47437544E-02  1.10089762E+01
  17   17   17     Y    39  --   2.53553224E+02  3.77469770E+01  3.88365719E-04  1.09437433E+01
  18   18   18     Y    39  --   2.22723821E+02  3.86298522E+01  4.23909670E-02  1.09970878E+01
  19   19   19     Y    39  --   2.08655560E+02  3.83187648E+01  9.71692977E-02  1.09508941E+01
  20   20   20     Y    39  --   2.06675891E+02  3.80957563E+01  1.07880247E-01  1.09361683E+01
------------------------------------------------------------------------------------------------
  Sum                            4.34881854E+03  6.58318853E+02 -3.67694486E-11  1.85000000E+02
```

critic2 took 24.2 s, reading the grids included, with 16 threads (AMD EPYC).

| Element | Valence | Mean N | Hirshfeld charge (e) | Bader charge (e) |
| --- | --- | --- | --- | --- |
| Sr | 10 | 9.982 | +0.018 | +0.673 |
| Y | 11 | 10.952 | +0.048 | +0.579 |
| Al | 3 | 3.169 | -0.169 | -2.230 |

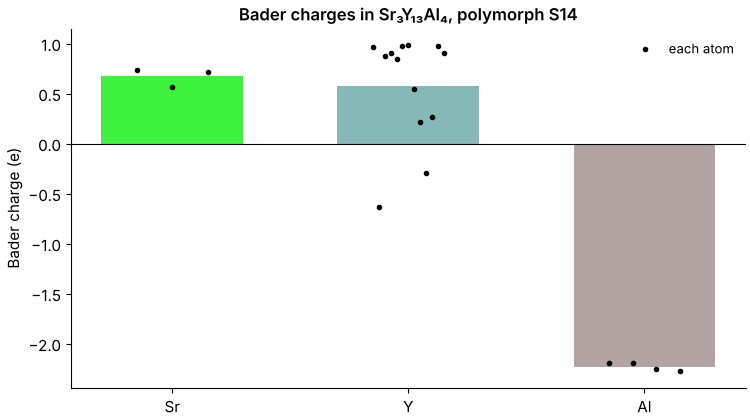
The Bader charge of each atom (dots) and each element's mean (bars).

Neighbours are pairs with no third atom in the sphere that they span, and within 1.2 times either atom's nearest distance, with each distance scaled by the two covalent radii. A contact with under a fifth of the density of the densest one between the same elements is left out, as is one whose line dips twice. Along each pair's straight line the density of all electrons was interpolated, and its least value found. That lies close to the bond critical point of an unbent bond. It is low where closed shells touch, and higher where electrons are shared. Its place divides the distance into two radii.

| Pair | Distance (Å) | In the cell | Least density (e/Å³) | First radius (Å) | Second radius (Å) |
| --- | --- | --- | --- | --- | --- |
| Y1–Al1 | 3.078 | 1 | 0.154 | 1.51 | 1.57 |
| Y6–Al2 | 3.078 | 1 | 0.154 | 1.51 | 1.57 |
| Y1–Al1 | 3.079 | 1 | 0.153 | 1.51 | 1.57 |
| Y6–Al2 | 3.079 | 1 | 0.153 | 1.51 | 1.57 |
| Y3–Al1 | 3.088 | 1 | 0.155 | 1.51 | 1.57 |
| Y4–Al2 | 3.091 | 1 | 0.154 | 1.51 | 1.58 |
| Y3–Al1 | 3.094 | 1 | 0.154 | 1.52 | 1.58 |
| Y4–Al2 | 3.097 | 1 | 0.153 | 1.52 | 1.58 |
| Y13–Al1 | 3.114 | 1 | 0.147 | 1.49 | 1.62 |
| Y5–Al2 | 3.115 | 1 | 0.147 | 1.50 | 1.62 |
| Y5–Al2 | 3.119 | 1 | 0.146 | 1.50 | 1.62 |
| Y13–Al1 | 3.119 | 1 | 0.147 | 1.50 | 1.62 |
| Y5–Al3 | 3.124 | 1 | 0.144 | 1.50 | 1.62 |
| Y5–Al3 | 3.126 | 1 | 0.144 | 1.50 | 1.63 |
| Y12–Al4 | 3.128 | 1 | 0.142 | 1.50 | 1.63 |
| Y10–Al4 | 3.129 | 2 | 0.149 | 1.50 | 1.63 |
| Y12–Al4 | 3.129 | 1 | 0.141 | 1.50 | 1.63 |
| Y7–Al3 | 3.131 | 1 | 0.142 | 1.50 | 1.63 |
| Y7–Al3 | 3.133 | 1 | 0.142 | 1.50 | 1.63 |
| Y8–Al3 | 3.137 | 1 | 0.144 | 1.51 | 1.63 |
| Y8–Al3 | 3.138 | 1 | 0.144 | 1.51 | 1.63 |
| Y9–Al3 | 3.138 | 1 | 0.141 | 1.51 | 1.63 |
| Y9–Al3 | 3.139 | 1 | 0.141 | 1.51 | 1.63 |
| Y13–Al4 | 3.139 | 1 | 0.142 | 1.51 | 1.63 |
| Y13–Al4 | 3.140 | 1 | 0.142 | 1.51 | 1.63 |
| Y11–Al4 | 3.141 | 2 | 0.142 | 1.51 | 1.63 |
| Y4–Al1 | 3.172 | 1 | 0.164 | 1.49 | 1.68 |
| Y3–Al2 | 3.177 | 1 | 0.163 | 1.49 | 1.68 |
| Y7–Al2 | 3.379 | 1 | 0.135 | 1.55 | 1.82 |
| Y12–Al1 | 3.404 | 1 | 0.131 | 1.57 | 1.84 |
| Y2–Y9 | 3.425 | 2 | 0.098 | 1.71 | 1.71 |
| Y11–Y12 | 3.430 | 1 | 0.099 | 1.72 | 1.72 |
| Y11–Y12 | 3.432 | 1 | 0.099 | 1.72 | 1.72 |
| Y11–Y13 | 3.451 | 1 | 0.110 | 1.76 | 1.69 |
| Y5–Y9 | 3.477 | 1 | 0.104 | 1.74 | 1.74 |
| Y7–Y9 | 3.479 | 1 | 0.096 | 1.74 | 1.74 |
| Y7–Y9 | 3.480 | 1 | 0.095 | 1.74 | 1.74 |
| Y3–Y4 | 3.488 | 1 | 0.087 | 1.74 | 1.74 |
| Y8–Y9 | 3.539 | 1 | 0.099 | 1.77 | 1.77 |
| Y10–Y12 | 3.546 | 1 | 0.101 | 1.77 | 1.77 |
| Y7–Y8 | 3.562 | 1 | 0.096 | 1.78 | 1.78 |
| Y5–Y7 | 3.564 | 1 | 0.092 | 1.78 | 1.78 |
| Y12–Y13 | 3.574 | 1 | 0.090 | 1.79 | 1.79 |
| Y10–Y11 | 3.580 | 1 | 0.091 | 1.79 | 1.79 |
| Y5–Y6 | 3.596 | 1 | 0.089 | 1.83 | 1.76 |
| Y5–Y6 | 3.602 | 1 | 0.089 | 1.84 | 1.76 |
| Y1–Y13 | 3.604 | 1 | 0.088 | 1.77 | 1.84 |
| Y1–Y13 | 3.611 | 1 | 0.088 | 1.77 | 1.84 |
| Y6–Y7 | 3.613 | 1 | 0.085 | 1.81 | 1.81 |
| Y1–Y3 | 3.614 | 1 | 0.089 | 1.81 | 1.81 |
| Y6–Y7 | 3.616 | 1 | 0.084 | 1.81 | 1.81 |
| Y1–Y3 | 3.617 | 1 | 0.089 | 1.81 | 1.81 |
| Y4–Y6 | 3.618 | 1 | 0.088 | 1.85 | 1.77 |
| Y4–Y6 | 3.620 | 1 | 0.088 | 1.85 | 1.77 |
| Y1–Y12 | 3.631 | 1 | 0.083 | 1.82 | 1.82 |
| Y5–Y7 | 3.635 | 1 | 0.090 | 1.82 | 1.82 |
| Y1–Y12 | 3.636 | 1 | 0.082 | 1.82 | 1.82 |
| Y5–Y7 | 3.636 | 1 | 0.090 | 1.82 | 1.82 |
| Y12–Y13 | 3.637 | 1 | 0.091 | 1.82 | 1.82 |
| Y12–Y13 | 3.640 | 1 | 0.091 | 1.82 | 1.82 |
| Y3–Y4 | 3.649 | 1 | 0.088 | 1.82 | 1.82 |
| Y3–Y4 | 3.650 | 1 | 0.087 | 1.82 | 1.82 |
| Y1–Y4 | 3.660 | 1 | 0.087 | 1.83 | 1.83 |
| Y3–Y6 | 3.664 | 1 | 0.086 | 1.83 | 1.83 |
| Y1–Y4 | 3.667 | 1 | 0.087 | 1.83 | 1.83 |
| Y3–Y6 | 3.669 | 1 | 0.086 | 1.83 | 1.83 |
| Y10–Y11 | 3.683 | 1 | 0.097 | 1.88 | 1.80 |
| Y10–Y11 | 3.686 | 1 | 0.097 | 1.88 | 1.81 |
| Y8–Y9 | 3.696 | 1 | 0.090 | 1.88 | 1.81 |
| Y8–Y9 | 3.698 | 1 | 0.090 | 1.89 | 1.81 |
| Y2–Y8 | 3.712 | 1 | 0.095 | 1.89 | 1.82 |
| Y2–Y8 | 3.715 | 1 | 0.095 | 1.89 | 1.82 |
| Y1–Y1 | 3.777 | 1 | 0.108 | 1.89 | 1.89 |
| Y2–Y2 | 3.777 | 1 | 0.091 | 1.89 | 1.89 |
| Y3–Y3 | 3.777 | 1 | 0.089 | 1.89 | 1.89 |
| Y4–Y4 | 3.777 | 1 | 0.089 | 1.89 | 1.89 |
| Y5–Y5 | 3.777 | 1 | 0.089 | 1.89 | 1.89 |
| Y6–Y6 | 3.777 | 1 | 0.108 | 1.89 | 1.89 |
| Y7–Y7 | 3.777 | 1 | 0.095 | 1.89 | 1.89 |
| Y8–Y8 | 3.777 | 1 | 0.081 | 1.89 | 1.89 |
| Y9–Y9 | 3.777 | 1 | 0.101 | 1.89 | 1.89 |
| Y10–Y10 | 3.777 | 1 | 0.075 | 1.89 | 1.89 |
| Y11–Y11 | 3.777 | 1 | 0.098 | 1.89 | 1.89 |
| Y12–Y12 | 3.777 | 1 | 0.097 | 1.89 | 1.89 |
| Y13–Y13 | 3.777 | 1 | 0.087 | 1.89 | 1.89 |
| Y4–Y5 | 3.886 | 1 | 0.086 | 1.90 | 1.98 |
| Y13–Y3 | 3.887 | 1 | 0.086 | 1.98 | 1.90 |
| Y2–Y8 | 3.959 | 1 | 0.088 | 2.10 | 1.86 |
| Y1–Y13 | 4.318 | 1 | 0.090 | 1.86 | 2.46 |
| Sr3–Y11 | 3.697 | 2 | 0.068 | 1.77 | 1.92 |
| Sr1–Y2 | 3.811 | 1 | 0.060 | 1.83 | 1.98 |
| Sr1–Y2 | 3.911 | 1 | 0.059 | 1.84 | 2.07 |
| Sr1–Y2 | 3.914 | 1 | 0.059 | 1.84 | 2.07 |
| Sr1–Y8 | 3.955 | 1 | 0.062 | 1.86 | 2.10 |
| Sr1–Y8 | 3.958 | 1 | 0.063 | 1.86 | 2.10 |
| Sr3–Y10 | 3.964 | 1 | 0.060 | 1.86 | 2.10 |
| Sr3–Y10 | 3.975 | 1 | 0.065 | 1.83 | 2.15 |
| Sr3–Y10 | 3.976 | 1 | 0.065 | 1.83 | 2.15 |
| Sr2–Y2 | 4.239 | 1 | 0.058 | 1.87 | 2.37 |
| Sr2–Y2 | 4.242 | 1 | 0.058 | 1.87 | 2.38 |
| Sr2–Y10 | 4.373 | 1 | 0.053 | 1.92 | 2.45 |
| Sr2–Y10 | 4.375 | 1 | 0.053 | 1.93 | 2.45 |
| Sr1–Sr1 | 3.777 | 1 | 0.046 | 1.89 | 1.89 |
| Sr2–Sr2 | 3.777 | 1 | 0.047 | 1.89 | 1.89 |
| Sr3–Sr3 | 3.777 | 1 | 0.051 | 1.89 | 1.89 |
| Sr2–Sr3 | 3.840 | 1 | 0.043 | 1.92 | 1.92 |
| Sr1–Sr2 | 3.883 | 1 | 0.046 | 1.94 | 1.94 |
| Sr2–Sr3 | 4.059 | 2 | 0.044 | 2.03 | 2.03 |
| Sr1–Sr2 | 4.091 | 1 | 0.046 | 2.05 | 2.05 |
| Sr1–Sr2 | 4.092 | 1 | 0.046 | 2.05 | 2.05 |
| Sr1–Sr3 | 4.409 | 1 | 0.049 | 2.12 | 2.29 |
| Sr1–Sr3 | 4.410 | 1 | 0.049 | 2.12 | 2.29 |

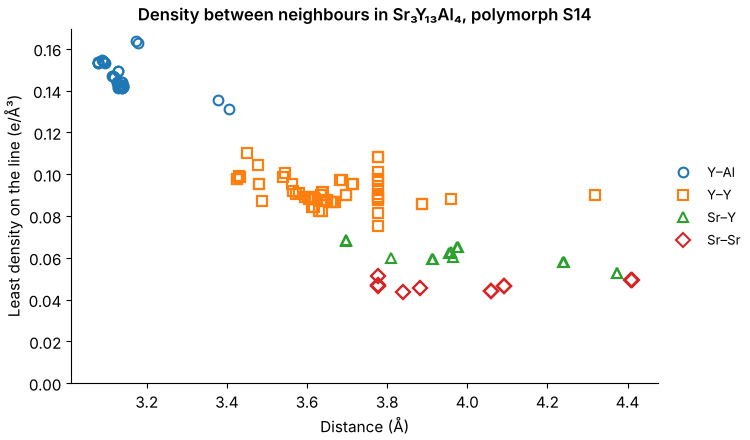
The least electron density on the straight line between each pair of neighbours, against their distance.

This is the density in e/Å³ along the densest contact of each pair of elements, against the share of the way from the first atom to the second.

| Share | Y–Al, 3.17 Å | Y–Y, 3.45 Å | Sr–Y, 3.70 Å | Sr–Sr, 3.78 Å |
| --- | --- | --- | --- | --- |
| 0.15 | 6.04 | 4.84 | 3.82 | 3.63 |
| 0.20 | 3.08 | 2.43 | 1.88 | 1.76 |
| 0.25 | 1.53 | 1.08 | 0.813 | 0.738 |
| 0.30 | 0.698 | 0.459 | 0.33 | 0.291 |
| 0.35 | 0.338 | 0.223 | 0.147 | 0.126 |
| 0.40 | 0.205 | 0.142 | 0.0869 | 0.0716 |
| 0.45 | 0.167 | 0.117 | 0.0703 | 0.055 |
| 0.50 | 0.166 | 0.11 | 0.0685 | 0.0515 |
| 0.55 | 0.18 | 0.115 | 0.0742 | 0.055 |
| 0.60 | 0.201 | 0.138 | 0.0915 | 0.0716 |
| 0.65 | 0.225 | 0.219 | 0.145 | 0.126 |
| 0.70 | 0.251 | 0.456 | 0.311 | 0.291 |
| 0.75 | 0.317 | 1.08 | 0.791 | 0.738 |
| 0.80 | 0.709 | 2.44 | 1.98 | 1.76 |
| 0.85 | 3.13 | 4.85 | 4.17 | 3.63 |

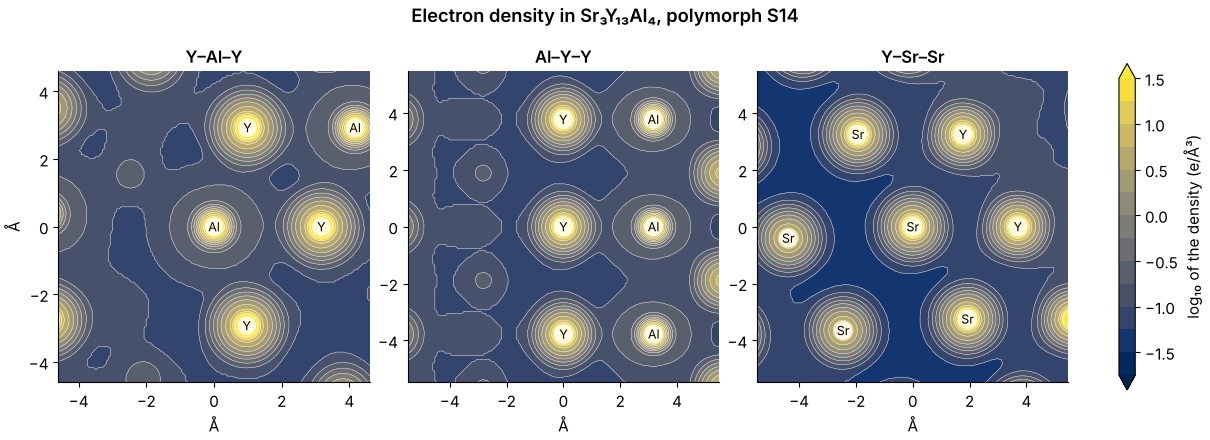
The density of all electrons in planes through Y–Al–Y, Al–Y–Y and Y–Sr–Sr, with contours a quarter of a decade apart. Atoms within 0.35 Å of a plane are labelled.

The electron localisation function, ELF, is near 1 where electrons pair, 0.5 in a uniform gas, and near 0 between closed shells. It was found from the smooth valence orbitals on a grid of 24×40×162 points, so it is only qualitative near a nucleus, and means nothing inside the cores. These are its values along the same lines.

| Share | Y–Al | Y–Y | Sr–Y | Sr–Sr |
| --- | --- | --- | --- | --- |
| 0.25 | 0.62 | 0.56 | 0.79 | 0.78 |
| 0.30 | 0.47 | 0.35 | 0.46 | 0.44 |
| 0.35 | 0.25 | 0.16 | 0.14 | 0.12 |
| 0.40 | 0.14 | 0.11 | 0.06 | 0.06 |
| 0.45 | 0.20 | 0.15 | 0.09 | 0.07 |
| 0.50 | 0.44 | 0.18 | 0.14 | 0.10 |
| 0.55 | 0.66 | 0.14 | 0.12 | 0.07 |
| 0.60 | 0.77 | 0.10 | 0.08 | 0.06 |
| 0.65 | 0.80 | 0.15 | 0.10 | 0.13 |
| 0.70 | 0.77 | 0.35 | 0.27 | 0.44 |
| 0.75 | 0.67 | 0.56 | 0.52 | 0.78 |

| Pair | Mean ELF where the density is least |
| --- | --- |
| Y–Al | 0.22 |
| Y–Y | 0.23 |
| Sr–Y | 0.22 |
| Sr–Sr | 0.19 |

Only the outer shell of Al counts in this ELF, which raises it beside that element even where a bond is ionic. A high value there doesn't show covalent bonding.

Its maxima above 0.6 that lie over 0.45 Å from every nucleus mark bonding pairs, lone pairs, or the closed outer shell of an anion or a cation. One this close to a heavy atom can lie inside its core. In a void with almost no density the function is unreliable. This is the highest beside each site.

| Nearest site | ELF | Fractional position | Distance (Å) | Next nearest | Its distance (Å) |
| --- | --- | --- | --- | --- | --- |
| Y1 | 0.90 | 0.542 0.950 0.006 | 2.51 | Y3 | 2.53 |
| Sr2 | 0.89 | 0.375 0.750 0.500 | 0.67 | Y2 | 3.62 |
| Sr3 | 0.89 | 0.292 0.175 0.414 | 0.68 | Sr2 | 3.21 |
| Sr1 | 0.89 | 0.792 0.175 0.568 | 0.69 | Y8 | 3.31 |
| Y11 | 0.85 | 0.125 0.525 0.290 | 2.15 | Y10 | 2.20 |
| Al2 | 0.83 | 0.750 0.650 0.907 | 1.27 | Y5 | 2.58 |
| Al1 | 0.83 | 0.375 0.250 0.099 | 1.28 | Y13 | 2.57 |
| Y10 | 0.82 | 0.542 0.600 0.377 | 2.64 | Sr2 | 2.84 |
| Y13 | 0.81 | 0.708 0.475 0.210 | 2.10 | Y12 | 2.18 |
| Y9 | 0.81 | 0.000 0.400 0.704 | 2.08 | Y8 | 2.17 |
| Al4 | 0.81 | 0.500 0.825 0.265 | 1.25 | Y10 | 2.54 |
| Al3 | 0.81 | 0.625 0.075 0.741 | 1.25 | Y8 | 2.54 |
| Y5 | 0.79 | 0.417 0.425 0.796 | 2.14 | Y9 | 2.19 |
| Y3 | 0.75 | 0.042 0.900 0.056 | 2.16 | Y1 | 2.18 |
| Y6 | 0.74 | 0.042 0.000 0.951 | 2.15 | Y4 | 2.16 |
| Y12 | 0.74 | 0.125 0.600 0.198 | 0.47 | Al1 | 3.05 |
| Y4 | 0.73 | 0.292 0.700 0.994 | 0.46 | Al1 | 3.05 |
| Y8 | 0.61 | 0.708 0.025 0.630 | 2.31 | Y2 | 2.37 |

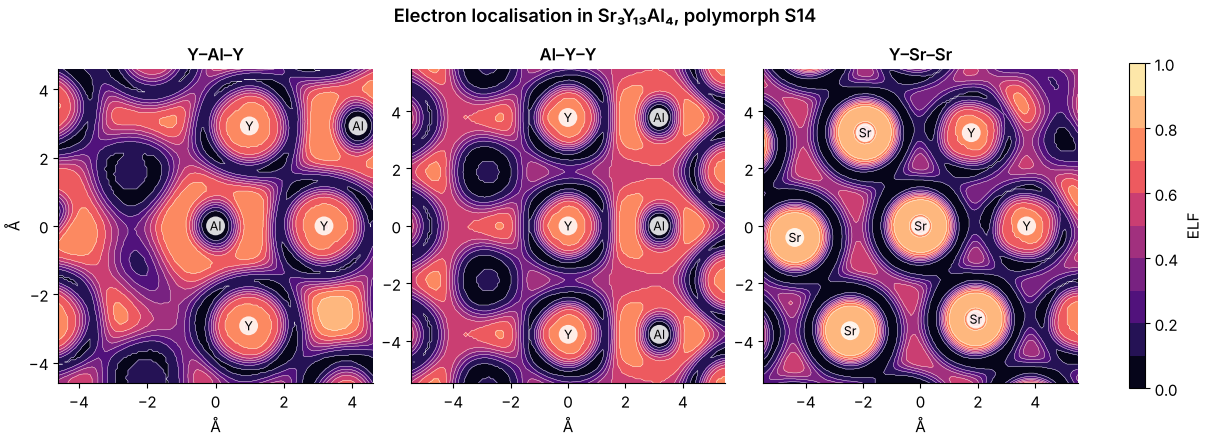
The electron localisation function of the valence electrons in planes through Y–Al–Y, Al–Y–Y and Y–Sr–Sr. Atoms within 0.35 Å of a plane are labelled, and values inside their cores mean nothing. Any specks or ragged edges where the density is low are numerical noise.

VASP averages an electron's electrostatic energy in the smooth density over a small sphere round each nucleus. Between atoms of one element, a lower energy tends to bind the core electrons more tightly. It isn't a core level, which also feels exchange and correlation, and the true shape of the atom's own shells inside its sphere. So calculated core levels can split by more or less. These are VASP's values in eV, with the atoms in order of atomic number.

```
 average (electrostatic) potential at core
       1 -79.0354       2 -79.0465       3 -79.4044       4 -79.3593       5 -63.5744
       6 -63.8118       7 -63.4369       8 -41.4950       9 -42.0954      10 -41.4802
      11 -41.4840      12 -41.3725      13 -41.4807      14 -41.5161      15 -41.7505
      16 -41.3327      17 -41.9540      18 -41.4408      19 -41.4182      20 -41.3757
```

| Site | Energy at the core (eV) | Below the element's mean (eV) | Madelung potential of the Bader charges (V) |
| --- | --- | --- | --- |
| Sr1 | -63.574 | -0.03 | +6.90 |
| Sr2 | -63.812 | +0.20 | +9.90 |
| Sr3 | -63.437 | -0.17 | +4.91 |
| Y1 | -41.495 | -0.06 | -8.40 |
| Y2 | -42.095 | +0.54 | +7.94 |
| Y3 | -41.480 | -0.07 | -7.64 |
| Y4 | -41.484 | -0.07 | -7.78 |
| Y5 | -41.373 | -0.18 | -12.78 |
| Y6 | -41.481 | -0.07 | -8.32 |
| Y7 | -41.516 | -0.04 | -12.36 |
| Y8 | -41.751 | +0.20 | -6.43 |
| Y9 | -41.333 | -0.22 | -7.21 |
| Y10 | -41.954 | +0.40 | -0.55 |
| Y11 | -41.441 | -0.11 | -6.60 |
| Y12 | -41.418 | -0.14 | -12.96 |
| Y13 | -41.376 | -0.18 | -13.27 |
| Al1 | -79.035 | -0.18 | +11.96 |
| Al2 | -79.046 | -0.16 | +12.02 |
| Al3 | -79.404 | +0.19 | +8.20 |
| Al4 | -79.359 | +0.15 | +7.41 |

The Madelung potentials are Ewald sums over point charges at the other nuclei. A higher one binds electrons more tightly, but it leaves out the atom's own charge and the shapes of its neighbours, so it need not follow small shifts. Their energy, E = ½ Σ qV, is -4.05 eV per atom with the Bader charges.

Maxima of the density away from the nuclei hold 0.032 electrons per atom, which are counted for no atom.

## Thermal expansion and heat capacity of polymorph S14

The phonons here are calculated in the learned interatomic potential that was used for the structure search.

A harmonic crystal doesn't expand. A real one does because its frequencies change with strain, so that straining it can lower the phonons' free energy at the cost of some elastic energy. Two routes are taken. The first expands to first order about the static structure, which gives every direction. The second finds the least of the free energy over several volumes, which also gives the bulk modulus against temperature, but it keeps the static shape of the cell at each volume. Neither includes the change of frequency that the phonons' own amplitudes bring.

### Polymorph S14

The structure (Cm, 20 atoms) was taken from DFT and relaxed again in the learned potential, since phonons need a structure at rest in the forces that are used. Its volume went from 32.221 to 31.638 Å³ per atom, a change of −1.8%, and the furthest that an atom moved within the cell was 0.105 Å. The conventional cell is then a = 12.656, b = 3.729 and c = 27.396 Å, with α = 90.0°, β = 101.8° and γ = 90.0°.

The force constants come from moving each of the 20 atoms of the primitive cell by ±0.02 Å along three axes, in a supercell of 1200 atoms whose shortest repeat is 36.2 Å. On a mesh of 22×12×2 wave vectors, which avoids Γ, the frequencies reach 8.10 THz and average 3.76 THz. As interpolated, the lowest is imaginary, at 0.14i THz, and the 0.03% of the modes that are imaginary or under 0.1 THz are left out of every sum.

The softest interpolated modes were calculated again in supercells that hold their wave vectors, which are given in the conventional cell's reciprocal axes.

| q | Atoms in the supercell | Lowest mode as interpolated (THz) | Calculated directly (THz) |
| --- | --- | --- | --- |
| (−1, 7/15, 8/15) | 300 | 0.18i | 0.19i |
| (0, −1/2, 1/4) | 80 | 0.12i | 0.10i |

The mesh's modes are spread as follows, per atom of the crystal. Each mode is divided among the elements by their shares of its kinetic energy.

| Frequency (THz) | All | Al | Sr | Y |
| --- | --- | --- | --- | --- |
| 0.00 to 0.27 | 0.0019 | 0.0005 | 0.0001 | 0.0014 |
| 0.27 to 0.54 | 0.0093 | 0.0013 | 0.0024 | 0.0056 |
| 0.54 to 0.81 | 0.0231 | 0.0026 | 0.0072 | 0.0133 |
| 0.81 to 1.08 | 0.0491 | 0.0028 | 0.0254 | 0.0209 |
| 1.08 to 1.35 | 0.0822 | 0.0085 | 0.0280 | 0.0457 |
| 1.35 to 1.62 | 0.0813 | 0.0068 | 0.0243 | 0.0502 |
| 1.62 to 1.89 | 0.1106 | 0.0054 | 0.0423 | 0.0629 |
| 1.89 to 2.16 | 0.1523 | 0.0083 | 0.0490 | 0.0950 |
| 2.16 to 2.43 | 0.1835 | 0.0096 | 0.0459 | 0.1280 |
| 2.43 to 2.70 | 0.2161 | 0.0093 | 0.0345 | 0.1723 |
| 2.70 to 2.97 | 0.2205 | 0.0087 | 0.0337 | 0.1780 |
| 2.97 to 3.24 | 0.2220 | 0.0077 | 0.0370 | 0.1772 |
| 3.24 to 3.51 | 0.2318 | 0.0078 | 0.0405 | 0.1835 |
| 3.51 to 3.78 | 0.2371 | 0.0060 | 0.0380 | 0.1932 |
| 3.78 to 4.05 | 0.2271 | 0.0048 | 0.0259 | 0.1964 |
| 4.05 to 4.32 | 0.2250 | 0.0040 | 0.0108 | 0.2103 |
| 4.32 to 4.59 | 0.1269 | 0.0013 | 0.0049 | 0.1207 |
| 5.94 to 6.21 | 0.0470 | 0.0345 | 0.0000 | 0.0125 |
| 6.21 to 6.48 | 0.0530 | 0.0451 | 0.0000 | 0.0080 |
| 6.48 to 6.75 | 0.0657 | 0.0562 | 0.0000 | 0.0095 |
| 6.75 to 7.02 | 0.2343 | 0.1978 | 0.0000 | 0.0365 |
| 7.02 to 7.29 | 0.1235 | 0.1072 | 0.0000 | 0.0162 |
| 7.29 to 7.56 | 0.0265 | 0.0224 | 0.0000 | 0.0041 |
| 7.56 to 7.83 | 0.0182 | 0.0152 | 0.0000 | 0.0030 |
| 7.83 to 8.10 | 0.0318 | 0.0263 | 0.0000 | 0.0055 |

#### Heat capacity and entropy

With x = hν/kT, a mode adds k·x²eˣ/(eˣ − 1)² to the heat capacity, k[x/(eˣ − 1) − ln(1 − e⁻ˣ)] to the entropy, and hν/2 + kT ln(1 − e⁻ˣ) to the free energy. These are averaged over the mesh, and given per atom. The mean square frequency is 17.40 THz², which corresponds to a Debye temperature of (h/k)·√(5⟨ν²⟩/3) = 258 K.

| T (K) | Free energy (meV) | Energy (meV) | Entropy (k) | Cv (k) | Cv (J/(g K)) |
| --- | --- | --- | --- | --- | --- |
| 0 | 23.32 | 23.32 | 0.0000 | 0.0000 | 0.0000 |
| 30 | 23.12 | 23.82 | 0.2718 | 0.6173 | 0.0672 |
| 40 | 22.79 | 24.52 | 0.5014 | 0.9930 | 0.1082 |
| 50 | 22.25 | 25.52 | 0.7596 | 1.3234 | 0.1442 |
| 75 | 19.90 | 29.06 | 1.4182 | 1.9147 | 0.2086 |
| 100 | 16.18 | 33.60 | 2.0215 | 2.2666 | 0.2469 |
| 125 | 11.24 | 38.73 | 2.5522 | 2.4809 | 0.2702 |
| 150 | 5.23 | 44.23 | 3.0175 | 2.6171 | 0.2851 |
| 200 | −9.51 | 55.88 | 3.7940 | 2.7702 | 0.3018 |
| 250 | −27.25 | 68.00 | 4.4214 | 2.8480 | 0.3102 |
| 300 | −47.46 | 80.38 | 4.9449 | 2.8924 | 0.3151 |
| 350 | −69.76 | 92.90 | 5.3930 | 2.9199 | 0.3181 |
| 400 | −93.85 | 105.52 | 5.7842 | 2.9381 | 0.3200 |
| 450 | −119.54 | 118.21 | 6.1310 | 2.9507 | 0.3214 |
| 500 | −146.63 | 130.95 | 6.4424 | 2.9598 | 0.3224 |
| 600 | −204.55 | 156.51 | 6.9831 | 2.9717 | 0.3237 |
| 700 | −266.75 | 182.15 | 7.4418 | 2.9789 | 0.3245 |
| 800 | −332.63 | 207.84 | 7.8399 | 2.9837 | 0.3250 |
| 900 | −401.74 | 233.57 | 8.1916 | 2.9869 | 0.3254 |
| 1000 | −473.71 | 259.32 | 8.5064 | 2.9893 | 0.3256 |

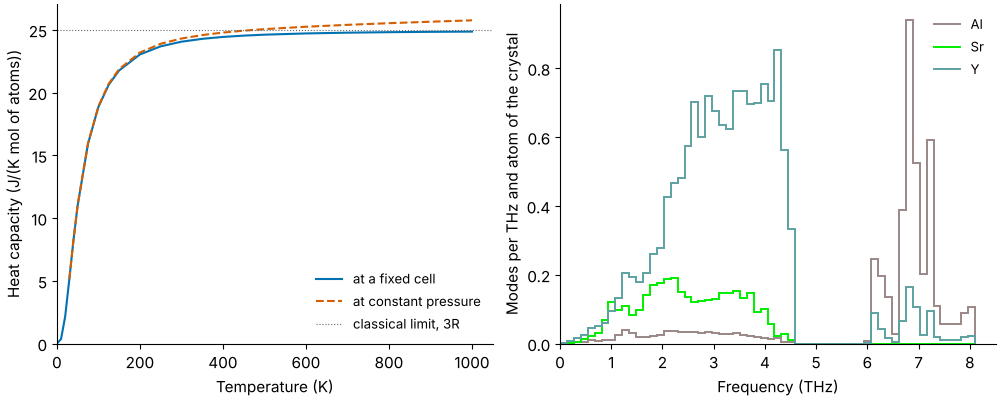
The lattice's heat capacity in S14 (left), and the density of the phonons from which it comes, divided among the elements by their shares of each mode's kinetic energy (right).

#### Stiffness

The cell was strained by ±0.6% in each of the six Voigt directions, with shears as engineering strains, and its atoms were relaxed each time. x, y and z are the Cartesian axes in which the conventional cell's unit vectors are a = (0.000, −1.000, 0.000), b = (−1.000, 0.000, 0.000), c = (0.000, 0.205, −0.979). Stresses are in GPa, and positive in tension.

| Strain | xx | yy | zz | yz | xz | xy | Energy (meV/atom) | Largest shift (Å) |
| --- | --- | --- | --- | --- | --- | --- | --- | --- |
| +xx | 0.376 | 0.146 | 0.129 | 0.009 | 0.000 | 0.000 | 0.225 | 0.014 |
| −xx | −0.393 | −0.146 | −0.133 | −0.009 | 0.000 | 0.000 | 0.231 | 0.014 |
| +yy | 0.145 | 0.381 | 0.146 | 0.029 | 0.000 | 0.000 | 0.226 | 0.014 |
| −yy | −0.148 | −0.387 | −0.150 | −0.028 | 0.000 | 0.000 | 0.229 | 0.013 |
| +zz | 0.127 | 0.146 | 0.335 | −0.047 | 0.000 | 0.000 | 0.200 | 0.023 |
| −zz | −0.135 | −0.150 | −0.350 | 0.050 | 0.000 | 0.000 | 0.206 | 0.022 |
| +yz | 0.009 | 0.027 | −0.048 | 0.129 | 0.000 | 0.000 | 0.076 | 0.019 |
| −yz | −0.010 | −0.030 | 0.049 | −0.128 | 0.000 | 0.000 | 0.076 | 0.019 |
| +xz | 0.000 | −0.001 | −0.002 | 0.000 | 0.105 | 0.020 | 0.062 | 0.029 |
| −xz | 0.000 | −0.001 | −0.002 | 0.000 | −0.105 | −0.020 | 0.062 | 0.029 |
| +xy | 0.000 | −0.001 | −0.001 | 0.000 | 0.020 | 0.187 | 0.111 | 0.010 |
| −xy | 0.000 | −0.001 | −0.001 | 0.000 | −0.020 | −0.187 | 0.111 | 0.010 |

Each column of the stiffness is the difference between two such stresses over 0.012. So C₁₁ = (0.376 − (−0.393))/0.012 = 64.1 GPa. Making the matrix symmetric and giving it the relaxed structure's symmetry changes no entry by more than 0.1 GPa.

| C (GPa) | xx | yy | zz | yz | xz | xy |
| --- | --- | --- | --- | --- | --- | --- |
| xx | 64.1 | 24.4 | 21.8 | 1.5 | 0.0 | 0.0 |
| yy | 24.4 | 64.1 | 24.7 | 4.7 | 0.0 | 0.0 |
| zz | 21.8 | 24.7 | 57.0 | −8.1 | 0.0 | 0.0 |
| yz | 1.5 | 4.7 | −8.1 | 21.4 | 0.0 | 0.0 |
| xz | 0.0 | 0.0 | 0.0 | 0.0 | 17.5 | 3.4 |
| xy | 0.0 | 0.0 | 0.0 | 0.0 | 3.4 | 31.2 |

Its least eigenvalue is 16.7 GPa, so it resists every strain. Its inverse is the compliance S, and one over the sum of S's upper left nine entries is the static bulk modulus under even pressure, 36.1 GPa.

#### Grüneisen parameters

The force constants were calculated again in each of the twelve strained cells. A mode with eigenvector e and angular frequency ω then has γᵢ = −⟨e|∂D/∂εᵢ|e⟩/(2ω²) = −∂ln ω/∂εᵢ, where D is the dynamical matrix, and its volume parameter is the mean of γ along x, y and z. The optical modes at Γ are these. Each tensor is given the relaxed structure's symmetry, since a supercell can have less. Modes within 0.005 THz share their mean.

| Mode | THz | Mostly | γ xx | γ yy | γ zz | γ volume |
| --- | --- | --- | --- | --- | --- | --- |
| 4 | 0.70 | Y 77% | −0.58 | 1.54 | 1.19 | 0.72 |
| 5 | 0.83 | Y 59% | 0.57 | 1.74 | −0.37 | 0.65 |
| 6 | 0.88 | Y 74% | 0.27 | 1.20 | −0.51 | 0.32 |
| 7 | 0.96 | Sr 74% | −0.01 | 1.35 | 2.68 | 1.34 |
| 8 | 1.16 | Sr 85% | −1.74 | 2.43 | 2.19 | 0.96 |
| 9 | 1.33 | Y 84% | 1.10 | −0.04 | 3.24 | 1.43 |
| 10 | 1.47 | Y 52% | −0.67 | 1.17 | 2.39 | 0.96 |
| 11 | 1.49 | Y 76% | 1.09 | 0.35 | 0.80 | 0.74 |
| 12 | 1.62 | Y 53% | 0.49 | 0.44 | 1.90 | 0.94 |
| 13 | 1.73 | Y 51% | −0.89 | 1.24 | 1.34 | 0.56 |
| 14 | 1.84 | Y 49% | 0.00 | 2.21 | −0.47 | 0.58 |
| 15 | 2.11 | Y 82% | −0.44 | 0.99 | 0.65 | 0.40 |
| 16 | 2.18 | Y 69% | −1.06 | 1.19 | −0.15 | −0.01 |
| 17 | 2.38 | Y 69% | 0.62 | 0.98 | 0.44 | 0.68 |
| 18 | 2.39 | Y 67% | −0.23 | 0.42 | 2.55 | 0.91 |
| 19 | 2.43 | Y 74% | 1.06 | 0.73 | 2.90 | 1.57 |
| 20 | 2.51 | Y 97% | −0.15 | 0.67 | 1.01 | 0.51 |
| 21 | 2.54 | Y 74% | 0.43 | 0.82 | 1.02 | 0.76 |
| 22 | 2.60 | Y 99% | 0.34 | 0.98 | 0.44 | 0.59 |
| 23 | 2.65 | Y 82% | 0.70 | 0.32 | 1.06 | 0.70 |
| 24 | 2.67 | Y 98% | 0.58 | 0.63 | 0.90 | 0.71 |
| 25 | 2.76 | Y 57% | 0.92 | 0.32 | 2.35 | 1.20 |
| 26 | 2.82 | Y 99% | 0.37 | 1.01 | 0.41 | 0.60 |
| 27 | 2.95 | Y 99% | 0.39 | 0.88 | 0.75 | 0.67 |
| 28 | 2.96 | Y 69% | 0.61 | 0.80 | 1.60 | 1.00 |
| 29 | 3.08 | Y 71% | 0.69 | 0.92 | 1.29 | 0.97 |
| 30 | 3.17 | Y 66% | 0.37 | 0.94 | 1.47 | 0.93 |
| 31 | 3.19 | Y 82% | 0.32 | 0.14 | 1.31 | 0.59 |
| 32 | 3.39 | Y 85% | 0.73 | 0.75 | 1.38 | 0.96 |
| 33 | 3.51 | Y 78% | 0.61 | 1.35 | 1.35 | 1.11 |
| 34 | 3.53 | Y 99% | 0.22 | 0.85 | 0.82 | 0.63 |
| 35 | 3.57 | Y 99% | 0.22 | 1.11 | 0.65 | 0.66 |
| 36 | 3.60 | Y 99% | 0.12 | 0.84 | 0.70 | 0.55 |
| 37 | 3.62 | Y 71% | 0.51 | 0.91 | 1.44 | 0.96 |
| 38 | 3.66 | Y 79% | 0.47 | 1.09 | 1.47 | 1.01 |
| 39 | 3.76 | Y 59% | 0.54 | 1.66 | 1.77 | 1.32 |
| 40 | 3.84 | Y 100% | 0.17 | 0.39 | 1.02 | 0.52 |
| 41 | 3.99 | Y 91% | 0.75 | 1.09 | 0.99 | 0.94 |
| 42 | 4.04 | Y 94% | 0.71 | 1.30 | 0.87 | 0.96 |
| 43 | 4.10 | Y 94% | 0.43 | 1.48 | 0.74 | 0.88 |
| 44 | 4.12 | Y 94% | 0.38 | 1.47 | 0.77 | 0.87 |
| 45 | 4.24 | Y 96% | 0.54 | 1.02 | 1.10 | 0.89 |
| 46 | 4.42 | Y 98% | 0.69 | 1.41 | 1.05 | 1.05 |
| 47 | 4.50 | Y 98% | 0.31 | 1.65 | 1.10 | 1.02 |
| 48 | 4.51 | Y 96% | 0.48 | 1.56 | 1.18 | 1.07 |
| 49 | 6.38 | Al 91% | 0.08 | 1.17 | 0.94 | 0.73 |
| 50 | 6.42 | Al 89% | 0.13 | 1.06 | 0.97 | 0.72 |
| 51 | 6.60 | Al 87% | 1.40 | 1.19 | 1.03 | 1.21 |
| 52 | 6.68 | Al 87% | 1.38 | 1.18 | 1.09 | 1.22 |
| 53 | 6.70 | Al 82% | 1.65 | 1.09 | 0.49 | 1.08 |
| 54 | 6.71 | Al 84% | 1.54 | 0.60 | 1.01 | 1.05 |
| 55 | 6.85 | Al 80% | 1.09 | 1.08 | 1.10 | 1.09 |
| 56 | 6.91 | Al 81% | 0.93 | 0.96 | 1.06 | 0.98 |
| 57 | 7.07 | Al 92% | 1.36 | 1.25 | 0.82 | 1.14 |
| 58 | 7.13 | Al 92% | 1.43 | 1.17 | 0.90 | 1.16 |
| 59 | 7.18 | Al 78% | 0.83 | 0.17 | 1.59 | 0.87 |
| 60 | 7.22 | Al 78% | 0.93 | 0.12 | 1.56 | 0.87 |

Over the whole mesh, with the branches numbered by frequency at each wave vector:

| Branch | Range (THz) | Mean γ | Its standard deviation | Heat capacity at 300 K (k) | Mostly |
| --- | --- | --- | --- | --- | --- |
| 1 | 0.14i to 1.28 | −1.66 | 11.27 | 0.983 | Y 48% |
| 2 | 0.28 to 1.46 | 1.68 | 1.58 | 0.997 | Y 47% |
| 3 | 0.45 to 1.58 | 0.36 | 0.87 | 0.997 | Y 64% |
| 4 | 0.62 to 1.91 | 0.91 | 0.39 | 0.995 | Y 55% |
| 5 | 0.66 to 2.02 | 0.92 | 0.37 | 0.994 | Y 50% |
| 6 | 0.96 to 2.12 | 0.91 | 0.32 | 0.993 | Y 54% |
| 7 | 1.01 to 2.24 | 0.81 | 0.35 | 0.993 | Y 63% |
| 8 | 1.10 to 2.32 | 0.82 | 0.25 | 0.992 | Y 63% |
| 9 | 1.22 to 2.46 | 0.77 | 0.16 | 0.991 | Y 67% |
| 10 | 1.39 to 2.58 | 0.69 | 0.18 | 0.990 | Y 69% |
| 11 | 1.45 to 2.61 | 0.70 | 0.16 | 0.990 | Y 72% |
| 12 | 1.71 to 2.64 | 0.74 | 0.16 | 0.989 | Y 72% |
| 13 | 1.78 to 2.68 | 0.72 | 0.18 | 0.989 | Y 74% |
| 14 | 1.89 to 2.72 | 0.72 | 0.16 | 0.988 | Y 74% |
| 15 | 2.03 to 2.77 | 0.68 | 0.15 | 0.987 | Y 75% |
| 16 | 2.14 to 2.81 | 0.69 | 0.16 | 0.986 | Y 75% |
| 17 | 2.21 to 2.91 | 0.73 | 0.14 | 0.986 | Y 77% |
| 18 | 2.33 to 2.96 | 0.75 | 0.14 | 0.985 | Y 78% |
| 19 | 2.40 to 3.00 | 0.75 | 0.11 | 0.984 | Y 79% |
| 20 | 2.44 to 3.07 | 0.76 | 0.11 | 0.983 | Y 80% |
| 21 | 2.50 to 3.12 | 0.78 | 0.11 | 0.983 | Y 82% |
| 22 | 2.55 to 3.17 | 0.84 | 0.12 | 0.982 | Y 81% |
| 23 | 2.64 to 3.26 | 0.81 | 0.11 | 0.981 | Y 81% |
| 24 | 2.66 to 3.33 | 0.85 | 0.11 | 0.981 | Y 79% |
| 25 | 2.75 to 3.38 | 0.86 | 0.12 | 0.980 | Y 79% |
| 26 | 2.84 to 3.42 | 0.88 | 0.11 | 0.979 | Y 78% |
| 27 | 2.89 to 3.48 | 0.90 | 0.12 | 0.978 | Y 79% |
| 28 | 2.94 to 3.53 | 0.97 | 0.16 | 0.978 | Y 80% |
| 29 | 2.98 to 3.62 | 0.97 | 0.12 | 0.977 | Y 80% |
| 30 | 3.07 to 3.66 | 1.00 | 0.12 | 0.976 | Y 80% |
| 31 | 3.12 to 3.72 | 1.06 | 0.12 | 0.975 | Y 75% |
| 32 | 3.21 to 3.78 | 1.01 | 0.09 | 0.974 | Y 80% |
| 33 | 3.25 to 3.82 | 1.01 | 0.11 | 0.973 | Y 79% |
| 34 | 3.32 to 3.89 | 1.03 | 0.12 | 0.973 | Y 82% |
| 35 | 3.38 to 3.93 | 1.05 | 0.14 | 0.972 | Y 80% |
| 36 | 3.45 to 3.96 | 1.02 | 0.16 | 0.971 | Y 81% |
| 37 | 3.51 to 3.99 | 1.08 | 0.16 | 0.970 | Y 76% |
| 38 | 3.55 to 4.04 | 1.03 | 0.12 | 0.969 | Y 86% |
| 39 | 3.61 to 4.07 | 1.02 | 0.14 | 0.969 | Y 89% |
| 40 | 3.66 to 4.12 | 1.02 | 0.14 | 0.968 | Y 88% |
| 41 | 3.74 to 4.15 | 1.07 | 0.08 | 0.966 | Y 90% |
| 42 | 3.82 to 4.22 | 1.07 | 0.10 | 0.965 | Y 94% |
| 43 | 3.95 to 4.29 | 1.03 | 0.08 | 0.964 | Y 95% |
| 44 | 4.05 to 4.31 | 1.03 | 0.10 | 0.963 | Y 96% |
| 45 | 4.17 to 4.34 | 0.99 | 0.10 | 0.962 | Y 96% |
| 46 | 4.23 to 4.41 | 1.00 | 0.07 | 0.961 | Y 95% |
| 47 | 4.37 to 4.50 | 0.93 | 0.09 | 0.959 | Y 96% |
| 48 | 4.39 to 4.52 | 0.95 | 0.08 | 0.959 | Y 96% |
| 49 | 6.07 to 6.37 | 0.83 | 0.06 | 0.922 | Al 80% |
| 50 | 6.17 to 6.43 | 0.84 | 0.05 | 0.920 | Al 79% |
| 51 | 6.60 to 6.78 | 1.20 | 0.03 | 0.909 | Al 86% |
| 52 | 6.68 to 6.83 | 1.14 | 0.04 | 0.908 | Al 89% |
| 53 | 6.70 to 6.87 | 1.14 | 0.02 | 0.907 | Al 84% |
| 54 | 6.71 to 6.89 | 1.13 | 0.03 | 0.906 | Al 84% |
| 55 | 6.85 to 6.92 | 1.08 | 0.04 | 0.905 | Al 83% |
| 56 | 6.91 to 6.97 | 1.14 | 0.07 | 0.903 | Al 82% |
| 57 | 7.06 to 7.24 | 0.81 | 0.16 | 0.897 | Al 89% |
| 58 | 7.12 to 7.28 | 0.84 | 0.15 | 0.896 | Al 88% |
| 59 | 7.18 to 7.99 | 0.96 | 0.08 | 0.887 | Al 83% |
| 60 | 7.22 to 8.10 | 1.00 | 0.06 | 0.884 | Al 83% |

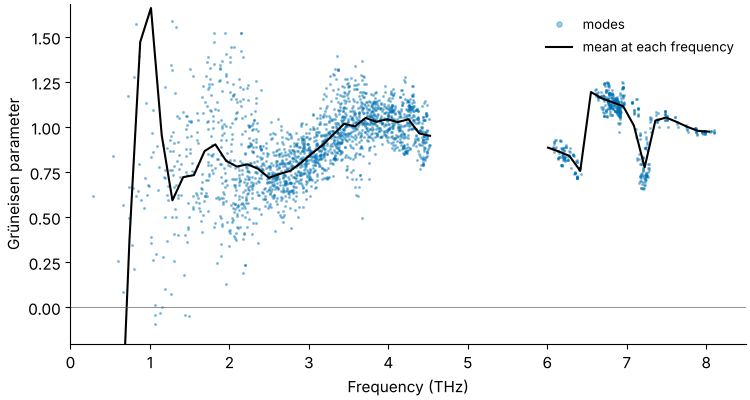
The volume Grüneisen parameters of 2,500 modes of S14 picked at random from the mesh, of which 45 lie outside the plot. A positive one softens as the crystal swells. Modes with a negative one hold 1.2% of the heat capacity at 300 K.

#### Expansion to first order

Warming at a fixed cell builds up a thermal pressure, positive in compression, whose slope with temperature is Σ c·γᵢ/V over the modes, where c is a mode's heat capacity. Letting the cell yield turns that into α = S·Σ c·γ/V. At 300 K, Cv = 2.8924 k per atom and V = 31.638 Å³ per atom, so Cv/V = 1.2622 MPa/K.

| Direction | γ, weighted by heat capacity | Thermal pressure's slope (MPa/K) | α (10⁻⁶/K) |
| --- | --- | --- | --- |
| xx | 1.149 | 1.450 | 18.38 |
| yy | 0.505 | 0.637 | −3.35 |
| zz | 0.975 | 1.231 | 16.16 |
| yz | −0.075 | −0.095 | 1.10 |
| xz | 0.000 | 0.000 | 0.00 |
| xy | 0.000 | 0.000 | 0.00 |

The first three add up to a volume coefficient of 31.2×10⁻⁶/K, and the shears are engineering strains. The tensor's principal values are −3.4, 16.2, 18.4×10⁻⁶/K. Zero-point motion alone swells the static cell by 0.31% in volume. The heat capacity at constant pressure adds T·V·α·C·α, which is 0.0305 k per atom at 300 K.

| T (K) | γ = αBV/Cv | α along a (10⁻⁶/K) | along b | along c | α volume | Volume over the static one (%) | Cp (J/(K mol of atoms)) |
| --- | --- | --- | --- | --- | --- | --- | --- |
| 30 | 0.724 | −7.49 | 6.03 | 5.98 | 5.40 | 0.315 | 5.135 |
| 40 | 0.787 | −7.36 | 8.29 | 7.48 | 9.45 | 0.322 | 8.263 |
| 50 | 0.819 | −6.92 | 10.17 | 8.74 | 13.11 | 0.334 | 11.015 |
| 75 | 0.855 | −5.75 | 13.35 | 11.04 | 19.80 | 0.375 | 15.951 |
| 100 | 0.871 | −4.93 | 15.18 | 12.46 | 23.87 | 0.430 | 18.900 |
| 125 | 0.879 | −4.40 | 16.28 | 13.36 | 26.36 | 0.493 | 20.707 |
| 150 | 0.883 | −4.05 | 16.98 | 13.93 | 27.96 | 0.562 | 21.866 |
| 200 | 0.888 | −3.67 | 17.76 | 14.59 | 29.75 | 0.706 | 23.188 |
| 250 | 0.891 | −3.47 | 18.16 | 14.93 | 30.67 | 0.858 | 23.885 |
| 300 | 0.892 | −3.35 | 18.38 | 15.12 | 31.19 | 1.012 | 24.302 |
| 350 | 0.893 | −3.28 | 18.52 | 15.24 | 31.51 | 1.169 | 24.578 |
| 400 | 0.893 | −3.24 | 18.61 | 15.32 | 31.73 | 1.327 | 24.776 |
| 450 | 0.893 | −3.20 | 18.68 | 15.37 | 31.88 | 1.486 | 24.927 |
| 500 | 0.894 | −3.18 | 18.72 | 15.41 | 31.98 | 1.646 | 25.049 |
| 600 | 0.894 | −3.15 | 18.78 | 15.46 | 32.13 | 1.967 | 25.241 |
| 700 | 0.894 | −3.13 | 18.82 | 15.50 | 32.21 | 2.288 | 25.393 |
| 800 | 0.894 | −3.12 | 18.84 | 15.52 | 32.27 | 2.611 | 25.523 |
| 900 | 0.894 | −3.11 | 18.86 | 15.53 | 32.31 | 2.934 | 25.641 |
| 1000 | 0.895 | −3.10 | 18.87 | 15.54 | 32.33 | 3.257 | 25.752 |

Under 30 K the mesh is too coarse for the few modes that count.

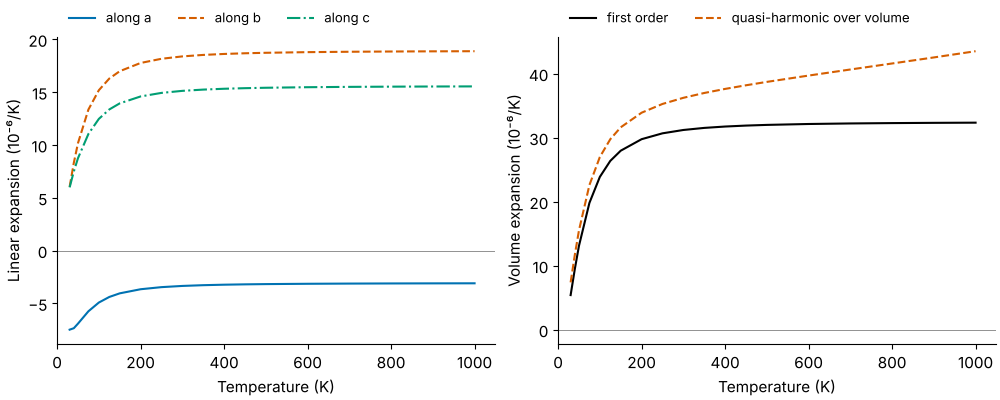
The coefficients of thermal expansion of S14, along the conventional cell's axes to first order (left) and of its volume (right). The quasi-harmonic curve ends where its least free energy leaves the volumes in the fit, or at 1,000 K.

#### The quasi-harmonic approximation over volume

At each of these volumes the cell's shape and the atoms were relaxed in the static potential, and the phonons were calculated again. Energies are in meV per atom, the static one being measured from the static minimum.

| Change (%) | Volume (Å³/atom) | Static energy | Static pressure (GPa) | Lowest mode (THz) | Mean (THz) | Phonons' free energy at 0 K | 300 K | 600 K | 900 K | In the fit |
| --- | --- | --- | --- | --- | --- | --- | --- | --- | --- | --- |
| −3.5 | 30.530 | 4.64 | 1.386 | 0.36i | 3.892 | 24.14 | −44.70 | −199.14 | −393.63 | yes |
| −2.0 | 31.005 | 1.48 | 0.761 | 0.29i | 3.833 | 23.78 | −45.87 | −201.40 | −397.01 | yes |
| −1.0 | 31.321 | 0.36 | 0.370 | 0.24i | 3.796 | 23.55 | −46.61 | −202.84 | −399.15 | yes |
| 0.0 | 31.638 | 0.00 | 0.000 | 0.14i | 3.760 | 23.32 | −47.46 | −204.55 | −401.74 | yes |
| 1.0 | 31.954 | 0.35 | −0.352 | 0.11 | 3.725 | 23.11 | −48.25 | −206.12 | −404.11 | yes |
| 2.0 | 32.271 | 1.38 | −0.688 | 0.24 | 3.690 | 22.89 | −48.95 | −207.48 | −406.13 | yes |
| 3.5 | 32.745 | 4.13 | −1.168 | 0.24 | 3.638 | 22.57 | −50.04 | −209.59 | −409.29 | yes |
| 5.0 | 33.220 | 8.26 | −1.611 | 0.18 | 3.582 | 22.22 | −51.44 | −212.33 | −413.38 | yes |
| 7.0 | 33.852 | 15.63 | −2.101 | 0.23 | 3.521 | 21.84 | −52.97 | −215.34 | −417.87 | yes |
| 9.5 | 34.643 | 27.47 | −2.698 | 0.20 | 3.450 | 21.40 | −54.31 | −217.93 | −421.74 | no |

Modes that are imaginary or under 0.1 THz are left out of the sums, and take their entropy with them. So the fit uses the longest run of volumes round the static one in which a real lowest mode keeps a third of its frequency, the share that is left out changes by under 0.05%, the cell relaxed, and the results lie on smooth curves.

The static energy is fitted by a third-order Birch–Murnaghan curve, which gives the calculated pressures within 0.04 GPa, and the phonons' free energy by a parabola, which misses it at 300 K by at most 0.126 meV per atom. Their sum F is least at the equilibrium volume. There B = V·∂²F/∂V², α = (∂s/∂V)/B with s the entropy, and Cp = Cv + T·V·B·α².

| T (K) | Volume (Å³/atom) | B (GPa) | α volume (10⁻⁶/K) | The same to first order | Cp (J/(K mol of atoms)) |
| --- | --- | --- | --- | --- | --- |
| 0 | 31.7364 | 36.0 | 0.0 | 0.0 | 0.000 |
| 50 | 31.7463 | 35.8 | 15.5 | 13.1 | 11.051 |
| 75 | 31.7613 | 35.7 | 22.6 | 19.8 | 15.989 |
| 100 | 31.7812 | 35.6 | 27.0 | 23.9 | 18.935 |
| 125 | 31.8036 | 35.4 | 29.8 | 26.4 | 20.739 |
| 150 | 31.8285 | 35.3 | 31.6 | 28.0 | 21.895 |
| 200 | 31.8809 | 35.0 | 33.9 | 29.8 | 23.214 |
| 250 | 31.9357 | 34.7 | 35.3 | 30.7 | 23.911 |
| 300 | 31.9930 | 34.4 | 36.2 | 31.2 | 24.330 |
| 350 | 32.0519 | 34.1 | 37.0 | 31.5 | 24.611 |
| 400 | 32.1117 | 33.8 | 37.6 | 31.7 | 24.815 |
| 450 | 32.1724 | 33.5 | 38.2 | 31.9 | 24.975 |
| 500 | 32.2347 | 33.2 | 38.7 | 32.0 | 25.107 |
| 600 | 32.3609 | 32.5 | 39.7 | 32.1 | 25.322 |
| 700 | 32.4913 | 31.9 | 40.6 | 32.2 | 25.505 |
| 800 | 32.6250 | 31.3 | 41.6 | 32.3 | 25.672 |
| 900 | 32.7620 | 30.7 | 42.5 | 32.3 | 25.834 |
| 1000 | 32.9040 | 30.1 | 43.5 | 32.3 | 25.995 |

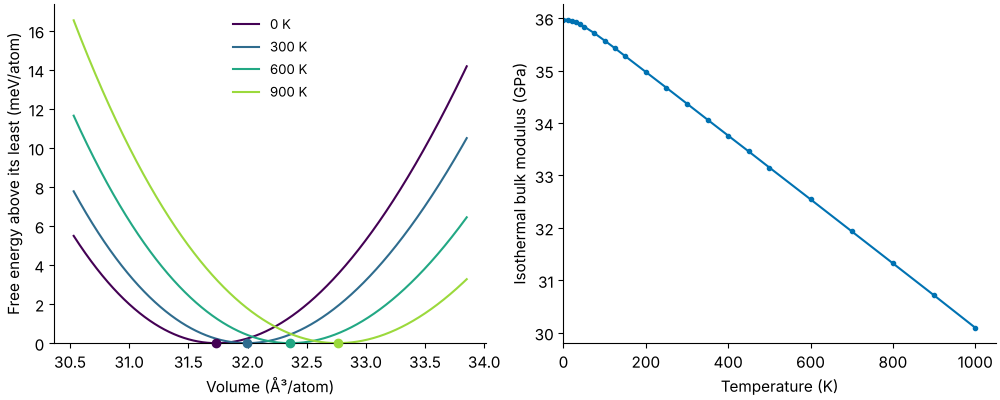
The fitted quasi-harmonic free energy of S14 against volume, each curve measured from its own lowest value, with a dot on each minimum that lies inside the range (left). The bulk modulus is the curvature at the minimum (right).

#### Error bars

The first-order calculation was repeated with a supercell of 640 atoms, a mesh of 16×10×2 and strains of ±1.0%. Its lowest mode is 0.15i THz. At 300 K the two runs give the following.

| Run | α along a (10⁻⁶/K) | along b | along c | α volume | γ = αBV/Cv | Static B (GPa) | Cp (J/(K mol of atoms)) | Entropy (J/(K mol of atoms)) |
| --- | --- | --- | --- | --- | --- | --- | --- | --- |
| Main | −3.35 | 18.38 | 15.12 | 31.19 | 0.89 | 36.09 | 24.30 | 41.11 |
| Repeated | −2.64 | 18.09 | 14.77 | 31.20 | 0.89 | 36.13 | 24.30 | 41.12 |

The fit over volume was repeated without an outer volume.

| Fit | B (GPa) | α volume (10⁻⁶/K) |
| --- | --- | --- |
| All volumes | 34.37 | 36.22 |
| Without the smallest | 34.37 | 36.18 |
| Without the largest | 34.46 | 36.14 |

| Value | Source | Arithmetic | Change |
| --- | --- | --- | --- |
| Volume expansion, first order (10⁻⁶/K) | supercell, mesh and strain | 31.20 − 31.19 | 0.01 |
| Volume expansion, first order (10⁻⁶/K) | the two theories | 36.22 − 31.19 | 5.03 |
| Volume expansion, quasi-harmonic over volume (10⁻⁶/K) | the two theories | 31.19 − 36.22 | −5.03 |
| Volume expansion, quasi-harmonic over volume (10⁻⁶/K) | the fit's range | 36.14 − 36.22 | −0.08 |
| Grüneisen parameter, αBV/Cv | supercell, mesh and strain | 0.89 − 0.89 | 0.00 |
| Grüneisen parameter, αBV/Cv | the two theories | 5.03 × 0.0286, which is BV/Cv in 10⁶ K | 0.14 |
| Cp (J/(K mol of atoms)) | supercell, mesh and strain | 24.30 − 24.30 | 0.00 |
| Cp (J/(K mol of atoms)) | the expansion's bar | 2 × 5.03/37.93 × 0.25, which is Cp − Cv; 37.93 is the sum of the principal expansions without their signs | 0.07 |
| Vibrational entropy (J/(K mol of atoms)) | supercell, mesh and strain | 41.12 − 41.11 | 0.01 |
| Static bulk modulus (GPa) | supercell, mesh and strain | 36.13 − 36.09 | 0.04 |
| Bulk modulus, quasi-harmonic over volume (GPa) | the fit's range | 34.46 − 34.37 | 0.09 |

A value's bar is the root of the sum of the squares of its changes, and at least one in the last place that is printed.

### The polymorph's values

| At 300 K | Value | Error bar | The bar covers |
| --- | --- | --- | --- |
| Volume expansion, first order (10⁻⁶/K) | 31.2 | ±5.0 | supercell, mesh and strain; the two theories |
| Volume expansion, quasi-harmonic over volume (10⁻⁶/K) | 36.2 | ±5.0 | the two theories; the fit's range |
| Grüneisen parameter, αBV/Cv | 0.89 | ±0.14 | supercell, mesh and strain; the two theories |
| Cp (J/(K mol of atoms)) | 24.30 | ±0.07 | supercell, mesh and strain; the expansion's bar |
| Vibrational entropy (J/(K mol of atoms)) | 41.11 | ±0.01 | supercell, mesh and strain |
| Static bulk modulus (GPa) | 36.1 | ±0.1 | supercell, mesh and strain |
| Bulk modulus, quasi-harmonic over volume (GPa) | 34.4 | ±0.1 | the fit's range |
| Cp (J/(g K)) | 0.318 | ±0.001 | supercell, mesh and strain; the expansion's bar |
| Debye temperature of the hot limit, from the mean square frequency (K) | 258 | not calculated | nothing |

The linear expansion of S14 at 300 K, to first order and in 10⁻⁶/K, is:

| Run | Along a | Along b | Along c | Least principal value | Middle | Greatest |
| --- | --- | --- | --- | --- | --- | --- |
| Main | −3.4 | 18.4 | 15.1 | −3.4 | 16.2 | 18.4 |
| Repeated with other settings | −2.6 | 18.1 | 14.8 | −2.7 | 15.8 | 18.1 |

No bar covers anharmonicity beyond the quasi-harmonic level or the functional's error. With the force constants interpolated between the supercell's own wave vectors, S14 has imaginary modes down to 0.18i THz, which are left out of any sum that meets them. At q = (−1, 7/15, 8/15) in the conventional cell's reciprocal axes, interpolation gives 0.18i THz, and a supercell that holds that wave vector gives 0.19i THz. So the potential has a weak instability there, and values that hang on the lowest modes are unsure. Values above room temperature assume that the phase survives. The electrons' heat capacity is left out.

## Inelastic neutron scattering of polymorph S14

The phonons here are calculated in the learned interatomic potential that was used for the structure search.

A neutron that creates a phonon loses that phonon's energy, so the scattering at each momentum transfer Q maps the spectrum. For one mode of angular frequency ω and eigenvector e, the strength is |Σ b·exp(−Q·U·Q/2)·(Q·e)/√m|²·(n + 1)·ħ/(2ω). Σ runs over the primitive cell's N atoms, b is the natural element's coherent scattering length in pymatgen's table, U the atom's mean square displacement, m its mass and n the mode's occupation. The dynamical matrix is taken at Q with the atoms' positions in its phases, so e already holds the phase factor through which the atoms interfere. S(Q, E) is the sum of the strengths in an energy bin, averaged over the directions of Q, and divided by N and by the bin's width. Modes under 0.1 THz are left out.

### Polymorph S14

The phonons are the learned potential's, from a supercell of 1200 atoms. In each of 40 shells of Q, 0.25 1/Å thick, 100 vectors were drawn at random. The table gives S(Q, E) in thousandths of fm² per meV and atom, averaged over ranges of Q in 1/Å. Empty rows are skipped. Below the optical modes the scattering comes from few of the vectors, and is the least sure. Warming fills the low modes, but its thermal factor also weakens every one-phonon line, so the warm spectrum can lie under the cold one at high energies.

| Energy (meV) | 20 K, Q 0 to 2 | 20 K, Q 2 to 4 | 20 K, Q 4 to 6 | 20 K, Q 6 to 8 | 20 K, Q 8 to 10 | 300 K, Q 2 to 10 |
| --- | --- | --- | --- | --- | --- | --- |
| 0.0 to 0.9 | 1.2 | 12.0 | 65.9 | 80.6 | 101.6 | 412.8 |
| 0.9 to 1.7 | 1.0 | 35.6 | 59.4 | 165.3 | 319.9 | 674.5 |
| 1.7 to 2.6 | 1.8 | 34.6 | 96.9 | 179.3 | 220.7 | 534.2 |
| 2.6 to 3.5 | 2.1 | 42.1 | 77.5 | 170.7 | 238.4 | 441.7 |
| 3.5 to 4.4 | 6.5 | 57.9 | 96.2 | 221.9 | 352.4 | 489.3 |
| 4.4 to 5.2 | 5.5 | 56.7 | 137.2 | 266.5 | 422.1 | 530.0 |
| 5.2 to 6.1 | 4.9 | 53.0 | 137.6 | 250.1 | 379.6 | 460.0 |
| 6.1 to 7.0 | 4.3 | 54.3 | 113.9 | 215.3 | 361.5 | 383.6 |
| 7.0 to 7.8 | 6.1 | 52.4 | 141.7 | 261.9 | 384.5 | 392.5 |
| 7.8 to 8.7 | 6.4 | 65.5 | 161.6 | 293.4 | 434.1 | 423.3 |
| 8.7 to 9.6 | 7.3 | 73.3 | 188.5 | 344.4 | 520.8 | 478.5 |
| 9.6 to 10.5 | 8.1 | 66.6 | 181.3 | 321.2 | 491.7 | 422.9 |
| 10.5 to 11.3 | 8.6 | 79.0 | 197.9 | 381.0 | 550.7 | 461.4 |
| 11.3 to 12.2 | 8.1 | 67.6 | 184.3 | 326.8 | 476.2 | 379.6 |
| 12.2 to 13.1 | 7.9 | 67.6 | 177.7 | 306.8 | 489.3 | 351.2 |
| 13.1 to 13.9 | 8.5 | 57.7 | 159.0 | 282.3 | 428.4 | 292.3 |
| 13.9 to 14.8 | 9.3 | 61.4 | 169.0 | 302.4 | 473.0 | 302.9 |
| 14.8 to 15.7 | 9.2 | 56.8 | 146.4 | 269.4 | 420.6 | 258.8 |
| 15.7 to 16.6 | 8.3 | 47.7 | 131.2 | 246.2 | 372.8 | 224.7 |
| 16.6 to 17.4 | 8.4 | 48.4 | 132.8 | 244.0 | 386.0 | 223.7 |
| 17.4 to 18.3 | 7.3 | 38.9 | 100.7 | 194.3 | 307.2 | 174.1 |
| 18.3 to 19.2 | 3.7 | 19.2 | 51.6 | 97.2 | 155.6 | 86.9 |
| 24.4 to 25.3 | 0.4 | 1.2 | 3.6 | 5.8 | 8.5 | 2.3 |
| 25.3 to 26.1 | 1.7 | 8.6 | 22.2 | 37.2 | 51.3 | 14.9 |
| 26.1 to 27.0 | 0.7 | 4.0 | 8.1 | 14.5 | 16.7 | 5.1 |
| 27.0 to 27.9 | 1.4 | 7.7 | 16.8 | 32.1 | 46.4 | 20.0 |
| 27.9 to 28.7 | 6.0 | 27.7 | 74.1 | 133.4 | 184.7 | 80.4 |
| 28.7 to 29.6 | 1.1 | 6.4 | 15.1 | 27.6 | 35.9 | 16.7 |
| 29.6 to 30.5 | 2.5 | 11.9 | 31.2 | 52.2 | 79.6 | 28.8 |
| 30.5 to 31.4 | 0.3 | 2.0 | 6.1 | 10.5 | 15.7 | 6.8 |
| 31.4 to 32.2 | 0.4 | 1.7 | 3.7 | 7.4 | 11.1 | 4.7 |
| 32.2 to 33.1 | 0.6 | 2.0 | 6.6 | 10.7 | 16.1 | 7.0 |
| 33.1 to 34.0 | 0.2 | 1.0 | 3.0 | 4.6 | 6.8 | 3.0 |

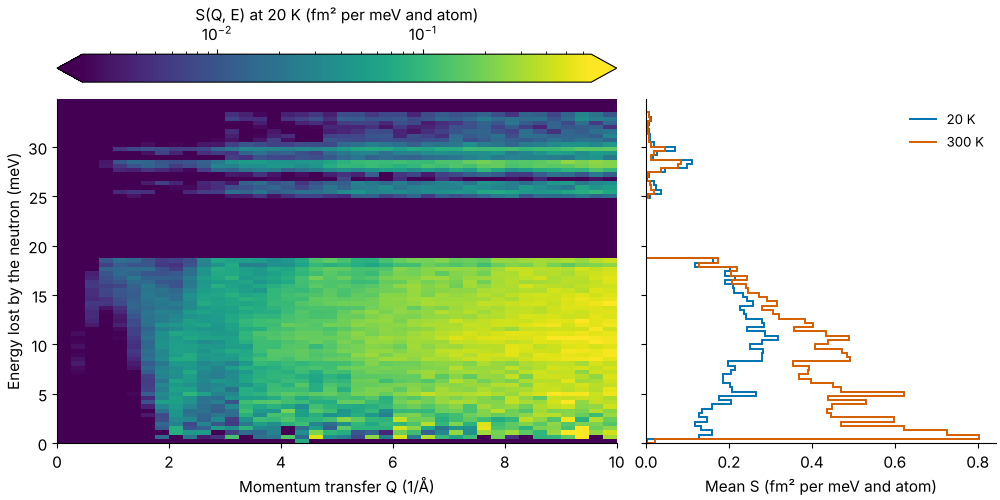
The coherent one-phonon scattering by a powder of S14 at 20 K (left, on a logarithmic scale), and its mean over Q from 2 to 10 1/Å at two temperatures (right). The speckle comes from sampling 100 vectors in each shell of Q.

These are the peaks of the mean spectrum at 20 K. A peak is a bin, 0.44 meV wide, that stands over three combined standard errors above the dip between it and any higher one. The search starts after the first bin that lies wholly above 0.1 THz, and at most the ten highest are listed.

| Energy (meV) | THz | S (fm² per meV and atom) | Standard error of S over ten batches of directions |
| --- | --- | --- | --- |
| 5.0 | 1.21 | 0.2656 | ±0.0142 |
| 9.4 | 2.26 | 0.2826 | ±0.0052 |
| 10.7 | 2.58 | 0.3171 | ±0.0064 |
| 12.0 | 2.90 | 0.2834 | ±0.0057 |
| 14.2 | 3.42 | 0.2587 | ±0.0042 |
| 16.8 | 4.05 | 0.2151 | ±0.0060 |
| 18.5 | 4.48 | 0.1618 | ±0.0051 |
| 25.5 | 6.16 | 0.0359 | ±0.0013 |
| 28.5 | 6.90 | 0.1103 | ±0.0019 |
| 29.8 | 7.21 | 0.0694 | ±0.0017 |

### Limits

The bars cover the sampling alone. Incoherent scattering, absorption, scattering by several phonons and the modes' widths are left out, as is which Q and E an instrument can reach. With the force constants interpolated between the supercell's own wave vectors, S14 has imaginary modes down to 0.18i THz, which are left out of any sum that meets them. At q = (−1, 7/15, 8/15) in the conventional cell's reciprocal axes, interpolation gives 0.18i THz, and a supercell that holds that wave vector gives 0.19i THz. So the potential has a weak instability there, and values that hang on the lowest modes are unsure.

## Powder patterns and thermal motion of polymorph S14

DFT here is VASP in r²SCAN+rVV10.

The phonons here are calculated in the learned interatomic potential that was used for the structure search.

A powder pattern is how a laboratory would recognise the phase. The lines' places follow from the cell by Bragg's law, λ = 2d sin θ, and their strengths from the structure factor F = Σ f·exp(−2π² g·U·g)·exp(2πi g·r), summed over the atoms. Here g is the reciprocal vector of length 1/d, r an atom's place, U its tensor of mean square displacements, and f its scattering strength. For X-rays f starts at the atomic number and falls with sin θ/λ, and for neutrons it's a fixed length, which doesn't grow with the atomic number. Both come from standard tables for neutral, natural atoms. The wavelength is set to λ = 1.5406 Å (copper Kα₁) throughout.

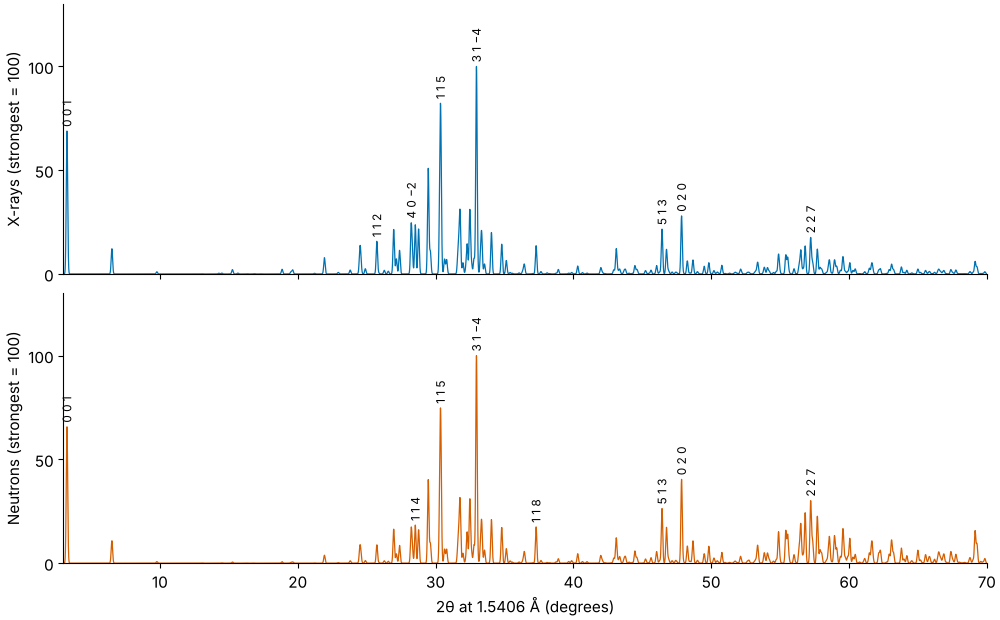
The calculated powder pattern of S14, for X-rays (top) and neutrons (bottom). Lines are given a full width of 0.12°, and some strong peaks are labelled, in the conventional cell of S14, by the reflection that adds the most at their top.

### Polymorph S14

DFT's static cell, in Cm, has a = 12.653, b = 3.777 and c = 27.513 Å, with α = 90.0°, β = 101.4° and γ = 90.0°. The thermal strain comes from the learned potential's phonons in twelve strained cells. To first order it is the elastic compliance times Σ E·γ/V, where E is a mode's energy with its zero-point part, γ its Grüneisen tensor and V the volume. At 300 K that gives −0.08%, 0.58% and 0.48% along a, b and c. The cell then has a = 12.642, b = 3.799 and c = 27.646 Å, with α = 90.0°, β = 101.3° and γ = 90.0°, which is 1.0% larger in volume. The fractional coordinates are left as DFT's.

#### Thermal motion

An atom of mass m has U = Σ E·e·e*/(m·ω²), averaged over the mesh's wave vectors and summed over the branches, where E is a mode's energy with its zero-point part and e the atom's part of its eigenvector. These come from the learned potential's harmonic phonons, on a mesh of 22×12×2. A finite mesh misses a little of the longest waves' motion. At 300 K the distinct sites have the following, in Å², with B = 8π²U for the mean.

| Element and Wyckoff letter | x | y | z | Least U | Middle | Greatest | Mean U | B |
| --- | --- | --- | --- | --- | --- | --- | --- | --- |
| Al a | 0.1966 | 0.0004 | 0.9086 | 0.0108 | 0.0142 | 0.0777 | 0.0342 | 2.70 |
| Al a | 0.7838 | 0.9985 | 0.0840 | 0.0108 | 0.0140 | 0.0726 | 0.0325 | 2.56 |
| Al a | 0.6409 | 0.9982 | 0.2393 | 0.0126 | 0.0149 | 0.0158 | 0.0144 | 1.14 |
| Al a | 0.3389 | 0.0014 | 0.7525 | 0.0129 | 0.0143 | 0.0157 | 0.0143 | 1.13 |
| Sr a | 0.0918 | 0.5000 | 0.4492 | 0.0187 | 0.0233 | 0.0247 | 0.0222 | 1.76 |
| Sr a | 0.8621 | 0.5002 | 0.5242 | 0.0215 | 0.0292 | 0.0318 | 0.0275 | 2.17 |
| Sr a | 0.1316 | 0.0008 | 0.5965 | 0.0166 | 0.0172 | 0.0260 | 0.0199 | 1.57 |
| Y a | 0.0026 | 0.5003 | 0.9039 | 0.0112 | 0.0118 | 0.0274 | 0.0168 | 1.33 |
| Y a | 0.8312 | 0.9986 | 0.3841 | 0.0139 | 0.0148 | 0.0211 | 0.0166 | 1.31 |
| Y a | 0.3500 | 0.4995 | 0.9785 | 0.0109 | 0.0132 | 0.0264 | 0.0168 | 1.33 |
| Y a | 0.6303 | 0.4993 | 0.0140 | 0.0108 | 0.0131 | 0.0253 | 0.0164 | 1.29 |
| Y a | 0.6993 | 0.4977 | 0.1580 | 0.0103 | 0.0114 | 0.0191 | 0.0136 | 1.07 |
| Y a | 0.9777 | 0.4987 | 0.0887 | 0.0112 | 0.0116 | 0.0263 | 0.0164 | 1.29 |
| Y a | 0.9470 | 0.9981 | 0.1971 | 0.0103 | 0.0114 | 0.0117 | 0.0111 | 0.88 |
| Y a | 0.0888 | 0.9986 | 0.3226 | 0.0105 | 0.0122 | 0.0124 | 0.0117 | 0.93 |
| Y a | 0.8360 | 0.4984 | 0.2807 | 0.0110 | 0.0117 | 0.0118 | 0.0115 | 0.91 |
| Y a | 0.8913 | 0.0011 | 0.6697 | 0.0111 | 0.0123 | 0.0127 | 0.0120 | 0.95 |
| Y a | 0.1424 | 0.5009 | 0.7129 | 0.0110 | 0.0112 | 0.0116 | 0.0113 | 0.89 |
| Y a | 0.0325 | 0.0016 | 0.7945 | 0.0102 | 0.0112 | 0.0119 | 0.0111 | 0.88 |
| Y a | 0.2803 | 0.5014 | 0.8344 | 0.0100 | 0.0116 | 0.0200 | 0.0139 | 1.09 |

| T (K) | Mean U of Al | Mean U of Sr | Mean U of Y |
| --- | --- | --- | --- |
| 0 | 0.0039 | 0.0028 | 0.0021 |
| 100 | 0.0091 | 0.0081 | 0.0050 |
| 200 | 0.0163 | 0.0156 | 0.0093 |
| 300 | 0.0239 | 0.0232 | 0.0138 |
| 400 | 0.0315 | 0.0309 | 0.0183 |
| 600 | 0.0470 | 0.0462 | 0.0273 |
| 900 | 0.0703 | 0.0693 | 0.0409 |

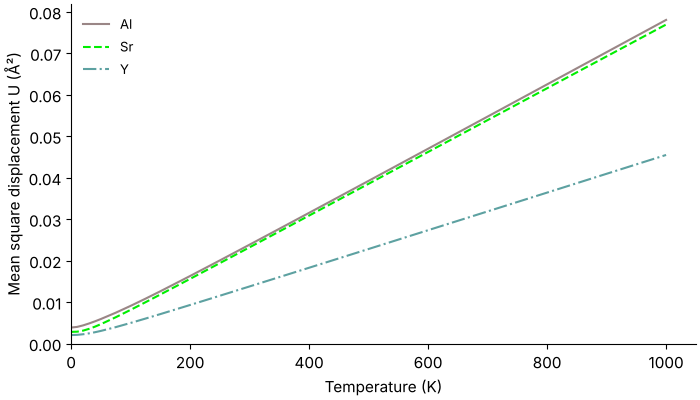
The harmonic mean square displacement along one direction in S14, averaged over directions and over each element's atoms. What remains at 0 K is zero-point motion.

#### The strongest X-ray line, worked through

For 3 1 −4, d = 2.7148 Å, so 2θ = 32.97° and sin θ/λ = 0.1842 per Å. Each element's sum is over its atoms in the calculated cell of 20, and holds their phases and thermal factors.

| Element | f (electrons) | Sum, real part | Imaginary part |
| --- | --- | --- | --- |
| Al | 9.42 | 3.474 | 1.127 |
| Sr | 30.68 | 2.619 | 0.982 |
| Y | 31.33 | 8.277 | 2.429 |

Adding f times each sum gives |F| = 390.3 electrons. The line's strength is |F|² times the number of equivalent reflections, 4, times the Lorentz and polarisation factor (1 + cos²2θ)/(sin²θ·cos θ) = 22.1. Neutrons have the same form without the factor 1 + cos²2θ.

#### Lines

From 2θ = 3.1° to 70°, 188 distinct reflections reach 1% of the strongest for X-rays or for neutrons. These are the 150 strongest. Reflections that overlap are listed apart.

| h k l | d (Å) | 2θ (°) | Equivalents | X-ray F (electrons) | X-ray strength (strongest = 100) | Neutron F (fm) | Neutron strength (strongest = 100) |
| --- | --- | --- | --- | --- | --- | --- | --- |
| 0 0 1 | 27.1100 | 3.26 | 2 | 44.1 | 71.7 | 11.8 | 68.2 |
| 0 0 2 | 13.5550 | 6.52 | 2 | 37.1 | 12.6 | 9.6 | 11.2 |
| 2 0 1 | 5.8006 | 15.26 | 2 | 36.4 | 2.2 | 5.1 | 0.6 |
| 2 0 3 | 4.7000 | 18.87 | 2 | 47.0 | 2.3 | 7.0 | 0.7 |
| 0 0 6 | 4.5183 | 19.63 | 2 | 45.7 | 2.1 | 6.7 | 0.6 |
| 2 0 −6 | 4.0483 | 21.94 | 2 | 102.3 | 8.2 | 19.0 | 4.0 |
| 2 0 5 | 3.7344 | 23.81 | 2 | 54.5 | 1.9 | 11.1 | 1.2 |
| 1 1 0 | 3.6314 | 24.49 | 4 | 56.7 | 4.0 | 12.9 | 3.0 |
| 1 1 −1 | 3.6270 | 24.52 | 4 | 82.1 | 8.3 | 16.7 | 5.0 |
| 2 0 −7 | 3.6185 | 24.58 | 2 | 90.5 | 5.0 | 19.7 | 3.5 |
| 1 1 1 | 3.5721 | 24.91 | 4 | 46.7 | 2.6 | 8.7 | 1.3 |
| 1 1 2 | 3.4580 | 25.74 | 4 | 121.2 | 16.4 | 23.7 | 9.2 |
| 0 0 8 | 3.3887 | 26.28 | 2 | 58.5 | 1.8 | 12.3 | 1.2 |
| 1 1 3 | 3.3040 | 26.96 | 4 | 148.6 | 22.3 | 33.8 | 17.0 |
| 1 1 −4 | 3.2809 | 27.16 | 4 | 87.2 | 7.6 | 17.8 | 4.7 |
| 2 0 −8 | 3.2538 | 27.39 | 2 | 155.7 | 11.8 | 35.0 | 8.9 |
| 4 0 −2 | 3.1587 | 28.23 | 2 | 223.9 | 23.0 | 48.3 | 15.9 |
| 4 0 −1 | 3.1496 | 28.31 | 2 | 140.1 | 8.9 | 32.3 | 7.1 |
| 1 1 4 | 3.1264 | 28.53 | 4 | 133.4 | 15.9 | 30.7 | 12.6 |
| 4 0 −3 | 3.1256 | 28.54 | 2 | 140.0 | 8.8 | 31.2 | 6.5 |
| 1 1 −5 | 3.1014 | 28.76 | 4 | 124.0 | 13.5 | 26.6 | 9.3 |
| 4 0 0 | 3.0992 | 28.78 | 2 | 146.7 | 9.5 | 34.4 | 7.8 |
| 2 0 7 | 3.0286 | 29.47 | 2 | 355.6 | 52.8 | 81.4 | 41.7 |
| 4 0 1 | 3.0132 | 29.62 | 2 | 164.0 | 11.1 | 39.5 | 9.7 |
| 2 0 −9 | 2.9456 | 30.32 | 2 | 333.3 | 43.7 | 81.8 | 39.8 |
| 1 1 5 | 2.9395 | 30.38 | 4 | 276.9 | 60.0 | 67.6 | 54.2 |
| 1 1 −6 | 2.9141 | 30.65 | 4 | 98.1 | 7.4 | 24.4 | 7.0 |
| 4 0 2 | 2.9003 | 30.80 | 2 | 137.2 | 7.2 | 34.6 | 6.9 |
| 4 0 −6 | 2.8272 | 31.62 | 2 | 156.5 | 8.8 | 38.4 | 8.1 |
| 3 1 −1 | 2.8194 | 31.71 | 4 | 136.5 | 13.3 | 34.0 | 12.7 |
| 3 1 −2 | 2.8130 | 31.78 | 4 | 194.0 | 26.7 | 50.1 | 27.4 |
| 3 1 0 | 2.7957 | 31.99 | 4 | 89.6 | 5.6 | 21.5 | 5.0 |
| 3 1 −3 | 2.7771 | 32.21 | 4 | 65.1 | 2.9 | 12.8 | 1.7 |
| 4 0 3 | 2.7698 | 32.29 | 2 | 204.7 | 14.4 | 53.6 | 15.2 |
| 1 1 6 | 2.7537 | 32.49 | 4 | 215.1 | 31.4 | 54.6 | 31.2 |
| 3 1 1 | 2.7439 | 32.61 | 4 | 88.6 | 5.3 | 23.2 | 5.6 |
| 1 1 −7 | 2.7290 | 32.79 | 4 | 107.1 | 7.6 | 29.6 | 9.0 |
| 3 1 −4 | 2.7148 | 32.97 | 4 | 390.3 | 100.0 | 99.0 | 100.0 |
| 0 0 10 | 2.7110 | 33.01 | 2 | 137.1 | 6.2 | 33.6 | 5.7 |
| 4 0 −7 | 2.6906 | 33.27 | 2 | 175.5 | 9.9 | 43.6 | 9.5 |
| 2 0 −10 | 2.6844 | 33.35 | 2 | 237.6 | 18.1 | 60.7 | 18.4 |
| 3 1 2 | 2.6687 | 33.55 | 4 | 89.1 | 5.0 | 25.8 | 6.6 |
| 3 1 −5 | 2.6314 | 34.04 | 4 | 74.1 | 3.4 | 15.3 | 2.3 |
| 4 0 4 | 2.6303 | 34.06 | 2 | 239.3 | 17.5 | 63.9 | 19.6 |
| 3 1 3 | 2.5758 | 34.80 | 4 | 56.7 | 1.9 | 16.6 | 2.5 |
| 1 1 7 | 2.5757 | 34.80 | 4 | 149.6 | 13.1 | 40.7 | 15.3 |
| 1 1 −8 | 2.5523 | 35.13 | 4 | 104.5 | 6.2 | 26.7 | 6.5 |
| 0 0 11 | 2.4645 | 36.43 | 2 | 117.1 | 3.6 | 30.5 | 4.0 |
| 2 0 −11 | 2.4617 | 36.47 | 2 | 78.9 | 1.6 | 23.5 | 2.3 |
| 1 1 8 | 2.4090 | 37.30 | 4 | 167.2 | 14.0 | 46.7 | 17.7 |
| 3 1 −8 | 2.3127 | 38.91 | 4 | 70.2 | 2.2 | 17.1 | 2.2 |
| 1 1 −10 | 2.2353 | 40.32 | 4 | 97.0 | 4.0 | 25.9 | 4.7 |
| 2 0 11 | 2.1501 | 41.99 | 2 | 127.6 | 3.1 | 33.8 | 3.7 |
| 2 0 −13 | 2.1051 | 42.93 | 2 | 91.1 | 1.5 | 24.0 | 1.8 |
| 1 1 −11 | 2.0964 | 43.12 | 4 | 174.1 | 11.0 | 42.1 | 11.1 |
| 0 0 13 | 2.0854 | 43.35 | 2 | 109.9 | 2.2 | 30.3 | 2.9 |
| 6 0 −5 | 2.0704 | 43.68 | 2 | 93.9 | 1.6 | 26.6 | 2.2 |
| 6 0 0 | 2.0661 | 43.78 | 2 | 109.0 | 2.1 | 31.3 | 3.0 |
| 6 0 −6 | 2.0359 | 44.46 | 2 | 156.7 | 4.2 | 45.0 | 6.0 |
| 6 0 1 | 2.0302 | 44.59 | 2 | 93.7 | 1.5 | 27.8 | 2.3 |
| 5 1 2 | 2.0030 | 45.23 | 4 | 70.5 | 1.6 | 18.6 | 2.0 |
| 1 1 11 | 1.9865 | 45.63 | 4 | 72.3 | 1.7 | 20.4 | 2.4 |
| 1 1 −12 | 1.9701 | 46.03 | 4 | 98.3 | 3.0 | 25.3 | 3.6 |
| 5 1 −7 | 1.9691 | 46.06 | 4 | 63.8 | 1.3 | 20.7 | 2.4 |
| 5 1 3 | 1.9541 | 46.43 | 4 | 270.5 | 22.5 | 70.5 | 27.4 |
| 6 0 −8 | 1.9413 | 46.76 | 2 | 284.8 | 12.3 | 80.9 | 17.8 |
| 0 0 14 | 1.9364 | 46.88 | 2 | 102.0 | 1.6 | 27.8 | 2.1 |
| 0 2 0 | 1.8994 | 47.85 | 2 | 438.7 | 27.6 | 123.8 | 40.1 |
| 5 1 4 | 1.8992 | 47.86 | 4 | 72.0 | 1.5 | 18.5 | 1.8 |
| 3 1 −12 | 1.8838 | 48.27 | 4 | 142.6 | 5.7 | 38.4 | 7.6 |
| 2 0 13 | 1.8689 | 48.68 | 2 | 213.9 | 6.3 | 62.5 | 9.9 |
| 5 1 5 | 1.8401 | 49.49 | 4 | 120.7 | 3.9 | 30.9 | 4.7 |
| 3 1 10 | 1.8285 | 49.83 | 4 | 146.8 | 5.6 | 41.5 | 8.4 |
| 6 0 5 | 1.8159 | 50.20 | 2 | 112.1 | 1.6 | 32.2 | 2.5 |
| 5 1 −10 | 1.7967 | 50.77 | 4 | 131.4 | 4.3 | 33.6 | 5.4 |
| 5 1 7 | 1.7158 | 53.35 | 4 | 132.6 | 3.9 | 38.5 | 6.5 |
| 4 0 −15 | 1.7143 | 53.40 | 2 | 157.1 | 2.8 | 40.8 | 3.6 |
| 3 1 −14 | 1.7012 | 53.85 | 4 | 112.4 | 2.8 | 31.8 | 4.3 |
| 0 0 16 | 1.6944 | 54.08 | 2 | 166.1 | 3.0 | 47.5 | 4.8 |
| 4 0 12 | 1.6760 | 54.72 | 2 | 109.9 | 1.3 | 29.4 | 1.8 |
| 5 1 −12 | 1.6714 | 54.89 | 4 | 213.3 | 9.6 | 60.3 | 15.2 |
| 1 1 14 | 1.6690 | 54.97 | 4 | 87.9 | 1.6 | 21.8 | 2.0 |
| 1 1 −15 | 1.6567 | 55.41 | 4 | 209.5 | 9.0 | 61.5 | 15.6 |
| 3 1 12 | 1.6530 | 55.55 | 4 | 192.0 | 7.5 | 55.9 | 12.8 |
| 2 0 15 | 1.6504 | 55.65 | 2 | 91.3 | 0.8 | 30.4 | 1.9 |
| 2 2 −8 | 1.6405 | 56.01 | 4 | 114.0 | 2.6 | 32.4 | 4.2 |
| 7 1 −3 | 1.6307 | 56.38 | 4 | 144.4 | 4.1 | 42.2 | 7.1 |
| 7 1 −2 | 1.6277 | 56.49 | 4 | 141.6 | 3.9 | 42.8 | 7.3 |
| 4 2 −2 | 1.6274 | 56.50 | 4 | 171.4 | 5.8 | 46.4 | 8.6 |
| 4 2 −1 | 1.6261 | 56.55 | 4 | 97.1 | 1.8 | 27.3 | 3.0 |
| 4 2 −3 | 1.6228 | 56.68 | 4 | 110.9 | 2.4 | 31.0 | 3.8 |
| 3 1 −15 | 1.6191 | 56.82 | 4 | 93.3 | 1.7 | 28.5 | 3.2 |
| 7 1 −5 | 1.6190 | 56.82 | 4 | 213.3 | 8.8 | 62.2 | 15.3 |
| 4 2 0 | 1.6190 | 56.82 | 4 | 108.9 | 2.3 | 32.0 | 4.0 |
| 7 1 −1 | 1.6190 | 56.82 | 4 | 77.5 | 1.2 | 25.7 | 2.6 |
| 5 1 −13 | 1.6093 | 57.20 | 4 | 153.9 | 4.5 | 47.2 | 8.7 |
| 2 2 7 | 1.6086 | 57.22 | 4 | 267.4 | 13.7 | 75.7 | 22.4 |
| 4 2 1 | 1.6063 | 57.31 | 4 | 119.9 | 2.7 | 35.8 | 5.0 |
| 7 1 −6 | 1.6048 | 57.37 | 4 | 102.9 | 2.0 | 25.8 | 2.6 |
| 7 1 0 | 1.6047 | 57.37 | 4 | 113.1 | 2.4 | 37.6 | 5.5 |
| 2 2 −9 | 1.5964 | 57.70 | 4 | 251.1 | 11.8 | 75.8 | 22.2 |
| 0 0 17 | 1.5947 | 57.77 | 2 | 127.7 | 1.5 | 39.3 | 3.0 |
| 5 1 9 | 1.5913 | 57.90 | 4 | 120.2 | 2.7 | 38.2 | 5.6 |
| 4 2 2 | 1.5884 | 58.02 | 4 | 112.4 | 2.3 | 35.1 | 4.7 |
| 4 2 −6 | 1.5764 | 58.50 | 4 | 118.0 | 2.5 | 35.1 | 4.6 |
| 8 0 −2 | 1.5748 | 58.57 | 2 | 127.3 | 1.5 | 37.4 | 2.6 |
| 3 1 13 | 1.5743 | 58.59 | 4 | 162.0 | 4.8 | 49.3 | 9.2 |
| 6 0 9 | 1.5667 | 58.90 | 2 | 100.5 | 0.9 | 30.8 | 1.8 |
| 4 2 3 | 1.5659 | 58.93 | 4 | 150.7 | 4.1 | 47.8 | 8.5 |
| 8 0 −1 | 1.5646 | 58.99 | 2 | 193.0 | 3.3 | 55.0 | 5.7 |
| 7 1 −8 | 1.5617 | 59.11 | 4 | 110.6 | 2.2 | 33.4 | 4.2 |
| 7 1 2 | 1.5615 | 59.12 | 4 | 89.8 | 1.4 | 28.5 | 3.0 |
| 0 2 10 | 1.5552 | 59.38 | 4 | 102.2 | 1.8 | 30.1 | 3.3 |
| 4 2 −7 | 1.5515 | 59.53 | 4 | 131.0 | 3.0 | 39.1 | 5.6 |
| 2 2 −10 | 1.5507 | 59.57 | 4 | 182.9 | 5.8 | 57.0 | 11.9 |
| 4 0 −17 | 1.5466 | 59.74 | 2 | 111.1 | 1.1 | 35.5 | 2.3 |
| 3 1 −16 | 1.5428 | 59.91 | 4 | 85.2 | 1.3 | 29.8 | 3.2 |
| 4 2 4 | 1.5393 | 60.06 | 4 | 181.1 | 5.6 | 58.4 | 12.4 |
| 7 1 −9 | 1.5339 | 60.29 | 4 | 78.2 | 1.0 | 22.4 | 1.8 |
| 8 0 1 | 1.5301 | 60.45 | 2 | 166.5 | 2.3 | 47.4 | 4.0 |
| 6 0 10 | 1.5071 | 61.48 | 2 | 178.7 | 2.6 | 52.2 | 4.8 |
| 0 2 11 | 1.5041 | 61.61 | 4 | 86.0 | 1.2 | 26.6 | 2.5 |
| 8 0 −9 | 1.5030 | 61.66 | 2 | 151.5 | 1.9 | 46.6 | 3.8 |
| 1 1 16 | 1.5025 | 61.69 | 4 | 99.6 | 1.6 | 28.4 | 2.8 |
| 1 1 −17 | 1.4923 | 62.15 | 4 | 108.5 | 1.9 | 36.5 | 4.6 |
| 5 1 −15 | 1.4896 | 62.28 | 4 | 127.4 | 2.6 | 42.3 | 6.1 |
| 2 0 17 | 1.4762 | 62.91 | 2 | 138.8 | 1.5 | 42.8 | 3.1 |
| 5 1 11 | 1.4728 | 63.07 | 4 | 127.9 | 2.5 | 43.1 | 6.3 |
| 3 1 −17 | 1.4720 | 63.11 | 4 | 133.3 | 2.7 | 42.5 | 6.1 |
| 7 1 −11 | 1.4695 | 63.23 | 4 | 86.5 | 1.1 | 26.8 | 2.4 |
| 7 1 5 | 1.4693 | 63.24 | 4 | 76.8 | 0.9 | 25.9 | 2.3 |
| 6 0 −16 | 1.4577 | 63.80 | 2 | 213.2 | 3.4 | 65.5 | 7.1 |
| 6 0 11 | 1.4497 | 64.20 | 2 | 157.6 | 1.8 | 47.5 | 3.7 |
| 7 1 6 | 1.4339 | 64.99 | 4 | 106.4 | 1.6 | 36.7 | 4.4 |
| 5 1 −16 | 1.4330 | 65.03 | 4 | 64.4 | 0.6 | 23.2 | 1.7 |
| 2 2 11 | 1.4230 | 65.55 | 4 | 105.3 | 1.6 | 33.6 | 3.6 |
| 8 0 5 | 1.4183 | 65.79 | 2 | 109.6 | 0.8 | 36.2 | 2.1 |
| 5 1 12 | 1.4169 | 65.87 | 4 | 77.9 | 0.9 | 27.3 | 2.4 |
| 2 2 −13 | 1.4104 | 66.21 | 4 | 76.5 | 0.8 | 24.5 | 1.9 |
| 4 0 −19 | 1.4049 | 66.50 | 2 | 146.8 | 1.5 | 46.4 | 3.4 |
| 0 2 13 | 1.4039 | 66.56 | 4 | 82.3 | 0.9 | 26.7 | 2.2 |
| 6 2 −5 | 1.3993 | 66.80 | 4 | 72.4 | 0.7 | 24.1 | 1.8 |
| 6 2 0 | 1.3978 | 66.88 | 4 | 86.1 | 1.0 | 29.1 | 2.6 |
| 6 2 −6 | 1.3885 | 67.39 | 4 | 126.6 | 2.1 | 42.8 | 5.6 |
| 6 2 1 | 1.3865 | 67.50 | 4 | 72.1 | 0.7 | 25.0 | 1.9 |
| 2 0 −20 | 1.3819 | 67.75 | 2 | 172.1 | 2.0 | 53.6 | 4.4 |
| 6 2 −8 | 1.3574 | 69.15 | 4 | 220.3 | 6.1 | 73.0 | 15.8 |
| 0 2 14 | 1.3556 | 69.25 | 4 | 77.8 | 0.8 | 25.0 | 1.8 |
| 1 1 −19 | 1.3550 | 69.29 | 4 | 145.9 | 2.7 | 50.1 | 7.4 |
| 3 1 −19 | 1.3454 | 69.86 | 4 | 93.4 | 1.1 | 28.0 | 2.3 |

### Limits

Texture, absorption, anomalous scattering and diffuse scattering are left out. With the force constants interpolated between the supercell's own wave vectors, S14 has imaginary modes down to 0.18i THz, which are left out of any sum that meets them. At q = (−1, 7/15, 8/15) in the conventional cell's reciprocal axes, interpolation gives 0.18i THz, and a supercell that holds that wave vector gives 0.19i THz. So the potential has a weak instability there, and values that hang on the lowest modes are unsure.

## Local structure and the atoms' vibrations of polymorph S14

The phonons here are calculated in the learned interatomic potential that was used for the structure search.

Total scattering and X-ray absorption fine structure see distances between atoms, blurred by vibration. Neighbours tend to move together, so the blur is less than their separate motions would give. For two atoms joined by the unit vector d, the mean square relative displacement is σ² = d·U₁·d + d·U₂·d − 2⟨(d·u₁)(d·u₂)⟩, where U is an atom's own mean square displacement and the last term is summed over all the phonons with their phases.

### Polymorph S14

The phonons are the learned potential's, from a supercell of 1200 atoms and a mesh of 22×12×2 wave vectors. Distances are those of its static structure, with no thermal expansion.

#### Near contacts

Each row is a set of contacts that symmetry makes equal, in the first shell of its two elements. Two elements are listed if their shortest distance is within 1.25 times the larger of their nearest-neighbour distances. A shell ends at the widest gap in their distances that begins within 1.35 times the shortest. σ² is in Å². The last column is the share of the two atoms' separate motion at 300 K that their moving together removes.

| Pair | Length (Å) | In the primitive cell | σ² at 20 K | σ² at 100 K | σ² at 200 K | σ² at 300 K | σ² at 450 K | σ² at 600 K | Correlation |
| --- | --- | --- | --- | --- | --- | --- | --- | --- | --- |
| Al–Al | 3.729 | 1 | 0.0246 | 0.0900 | 0.1760 | 0.2628 | 0.3934 | 0.5241 | −70% |
| Al–Al | 3.729 | 1 | 0.0233 | 0.0833 | 0.1627 | 0.2428 | 0.3634 | 0.4841 | −68% |
| Al–Al | 3.729 | 1 | 0.0067 | 0.0104 | 0.0171 | 0.0245 | 0.0360 | 0.0476 | 2% |
| Al–Al | 3.729 | 1 | 0.0068 | 0.0108 | 0.0179 | 0.0256 | 0.0377 | 0.0498 | 1% |
| Sr–Al | 4.527 | 1 | 0.0066 | 0.0118 | 0.0209 | 0.0306 | 0.0454 | 0.0602 | 3% |
| Y–Al | 3.076 | 2 | 0.0043 | 0.0058 | 0.0091 | 0.0129 | 0.0188 | 0.0249 | 77% |
| Y–Al | 3.077 | 2 | 0.0043 | 0.0059 | 0.0094 | 0.0133 | 0.0194 | 0.0256 | 77% |
| Y–Al | 3.090 | 2 | 0.0044 | 0.0059 | 0.0094 | 0.0133 | 0.0195 | 0.0257 | 77% |
| Y–Al | 3.093 | 2 | 0.0043 | 0.0059 | 0.0092 | 0.0131 | 0.0191 | 0.0252 | 76% |
| Y–Al | 3.098 | 2 | 0.0044 | 0.0064 | 0.0103 | 0.0147 | 0.0216 | 0.0285 | 70% |
| Y–Al | 3.100 | 2 | 0.0044 | 0.0065 | 0.0106 | 0.0152 | 0.0222 | 0.0294 | 71% |
| Y–Al | 3.109 | 2 | 0.0042 | 0.0052 | 0.0079 | 0.0111 | 0.0162 | 0.0213 | 59% |
| Y–Al | 3.116 | 2 | 0.0041 | 0.0052 | 0.0079 | 0.0111 | 0.0161 | 0.0213 | 58% |
| Y–Al | 3.120 | 2 | 0.0042 | 0.0057 | 0.0089 | 0.0126 | 0.0184 | 0.0243 | 59% |
| Y–Al | 3.126 | 2 | 0.0041 | 0.0053 | 0.0081 | 0.0114 | 0.0165 | 0.0218 | 54% |
| Y–Al | 3.127 | 2 | 0.0041 | 0.0053 | 0.0081 | 0.0114 | 0.0166 | 0.0218 | 54% |
| Y–Al | 3.130 | 2 | 0.0042 | 0.0052 | 0.0080 | 0.0113 | 0.0164 | 0.0216 | 56% |
| Y–Al | 3.136 | 2 | 0.0042 | 0.0054 | 0.0083 | 0.0116 | 0.0169 | 0.0223 | 54% |
| Y–Al | 3.141 | 2 | 0.0043 | 0.0060 | 0.0095 | 0.0135 | 0.0197 | 0.0260 | 57% |
| Y–Al | 3.186 | 1 | 0.0044 | 0.0058 | 0.0091 | 0.0128 | 0.0187 | 0.0247 | 43% |
| Y–Al | 3.187 | 1 | 0.0044 | 0.0058 | 0.0091 | 0.0129 | 0.0189 | 0.0249 | 43% |
| Y–Al | 3.294 | 1 | 0.0049 | 0.0071 | 0.0116 | 0.0166 | 0.0244 | 0.0323 | 28% |
| Y–Al | 3.311 | 1 | 0.0049 | 0.0072 | 0.0119 | 0.0171 | 0.0251 | 0.0333 | 26% |
| Sr–Sr | 3.729 | 1 | 0.0037 | 0.0064 | 0.0115 | 0.0169 | 0.0250 | 0.0333 | 64% |
| Sr–Sr | 3.729 | 1 | 0.0038 | 0.0065 | 0.0117 | 0.0172 | 0.0256 | 0.0340 | 71% |
| Sr–Sr | 3.729 | 1 | 0.0036 | 0.0060 | 0.0108 | 0.0158 | 0.0234 | 0.0311 | 54% |
| Sr–Sr | 3.810 | 1 | 0.0041 | 0.0072 | 0.0131 | 0.0193 | 0.0287 | 0.0382 | 66% |
| Sr–Sr | 3.878 | 1 | 0.0043 | 0.0080 | 0.0147 | 0.0217 | 0.0322 | 0.0429 | 61% |
| Sr–Sr | 4.031 | 2 | 0.0046 | 0.0094 | 0.0175 | 0.0259 | 0.0386 | 0.0514 | 40% |
| Sr–Sr | 4.085 | 2 | 0.0048 | 0.0099 | 0.0185 | 0.0273 | 0.0407 | 0.0542 | 39% |
| Sr–Sr | 4.354 | 2 | 0.0052 | 0.0115 | 0.0217 | 0.0322 | 0.0480 | 0.0639 | 15% |
| Sr–Y | 3.681 | 2 | 0.0036 | 0.0062 | 0.0111 | 0.0163 | 0.0242 | 0.0322 | 44% |
| Sr–Y | 3.751 | 1 | 0.0040 | 0.0074 | 0.0134 | 0.0198 | 0.0294 | 0.0391 | 57% |
| Sr–Y | 3.859 | 2 | 0.0042 | 0.0079 | 0.0145 | 0.0214 | 0.0319 | 0.0424 | 43% |
| Sr–Y | 3.884 | 2 | 0.0042 | 0.0081 | 0.0148 | 0.0219 | 0.0326 | 0.0433 | 33% |
| Sr–Y | 3.945 | 2 | 0.0042 | 0.0079 | 0.0146 | 0.0215 | 0.0320 | 0.0425 | 31% |
| Sr–Y | 3.959 | 1 | 0.0044 | 0.0091 | 0.0170 | 0.0250 | 0.0373 | 0.0496 | 33% |
| Sr–Y | 4.126 | 2 | 0.0055 | 0.0130 | 0.0247 | 0.0366 | 0.0547 | 0.0728 | 18% |
| Sr–Y | 4.296 | 2 | 0.0054 | 0.0128 | 0.0244 | 0.0362 | 0.0540 | 0.0719 | 12% |
| Y–Y | 3.440 | 2 | 0.0032 | 0.0049 | 0.0085 | 0.0123 | 0.0183 | 0.0242 | 56% |
| Y–Y | 3.442 | 1 | 0.0032 | 0.0052 | 0.0090 | 0.0132 | 0.0195 | 0.0259 | 47% |
| Y–Y | 3.462 | 2 | 0.0030 | 0.0045 | 0.0076 | 0.0111 | 0.0164 | 0.0217 | 51% |
| Y–Y | 3.480 | 1 | 0.0033 | 0.0055 | 0.0097 | 0.0142 | 0.0211 | 0.0280 | 43% |
| Y–Y | 3.514 | 1 | 0.0032 | 0.0052 | 0.0091 | 0.0133 | 0.0197 | 0.0262 | 71% |
| Y–Y | 3.518 | 2 | 0.0032 | 0.0049 | 0.0084 | 0.0123 | 0.0182 | 0.0241 | 46% |
| Y–Y | 3.538 | 1 | 0.0035 | 0.0065 | 0.0117 | 0.0171 | 0.0255 | 0.0338 | 35% |
| Y–Y | 3.544 | 1 | 0.0035 | 0.0065 | 0.0118 | 0.0174 | 0.0258 | 0.0343 | 34% |
| Y–Y | 3.552 | 1 | 0.0034 | 0.0055 | 0.0098 | 0.0143 | 0.0213 | 0.0282 | 38% |
| Y–Y | 3.586 | 2 | 0.0034 | 0.0063 | 0.0112 | 0.0165 | 0.0245 | 0.0325 | 43% |
| Y–Y | 3.593 | 2 | 0.0035 | 0.0064 | 0.0115 | 0.0168 | 0.0250 | 0.0332 | 42% |
| Y–Y | 3.595 | 2 | 0.0035 | 0.0065 | 0.0117 | 0.0172 | 0.0255 | 0.0339 | 43% |
| Y–Y | 3.596 | 2 | 0.0035 | 0.0064 | 0.0115 | 0.0168 | 0.0250 | 0.0332 | 42% |
| Y–Y | 3.596 | 1 | 0.0034 | 0.0057 | 0.0101 | 0.0147 | 0.0219 | 0.0290 | 32% |
| Y–Y | 3.602 | 2 | 0.0037 | 0.0069 | 0.0126 | 0.0185 | 0.0275 | 0.0365 | 37% |
| Y–Y | 3.605 | 2 | 0.0034 | 0.0055 | 0.0098 | 0.0143 | 0.0212 | 0.0281 | 40% |
| Y–Y | 3.608 | 1 | 0.0036 | 0.0060 | 0.0108 | 0.0158 | 0.0234 | 0.0311 | 32% |
| Y–Y | 3.610 | 2 | 0.0037 | 0.0072 | 0.0131 | 0.0193 | 0.0288 | 0.0382 | 39% |
| Y–Y | 3.610 | 2 | 0.0034 | 0.0055 | 0.0097 | 0.0141 | 0.0209 | 0.0278 | 35% |
| Y–Y | 3.612 | 2 | 0.0034 | 0.0055 | 0.0098 | 0.0143 | 0.0212 | 0.0281 | 40% |
| Y–Y | 3.613 | 2 | 0.0038 | 0.0074 | 0.0136 | 0.0200 | 0.0297 | 0.0395 | 39% |
| Y–Y | 3.613 | 1 | 0.0036 | 0.0062 | 0.0110 | 0.0162 | 0.0240 | 0.0319 | 30% |
| Y–Y | 3.617 | 2 | 0.0033 | 0.0054 | 0.0095 | 0.0139 | 0.0206 | 0.0274 | 36% |
| Y–Y | 3.652 | 2 | 0.0037 | 0.0065 | 0.0117 | 0.0172 | 0.0256 | 0.0340 | 35% |
| Y–Y | 3.655 | 2 | 0.0035 | 0.0056 | 0.0100 | 0.0146 | 0.0216 | 0.0287 | 36% |
| Y–Y | 3.664 | 2 | 0.0034 | 0.0056 | 0.0099 | 0.0144 | 0.0214 | 0.0284 | 37% |
| Y–Y | 3.729 | 1 | 0.0041 | 0.0084 | 0.0156 | 0.0230 | 0.0342 | 0.0455 | 3% |
| Y–Y | 3.729 | 1 | 0.0040 | 0.0073 | 0.0133 | 0.0195 | 0.0290 | 0.0386 | 34% |
| Y–Y | 3.729 | 1 | 0.0040 | 0.0081 | 0.0149 | 0.0220 | 0.0328 | 0.0436 | 16% |
| Y–Y | 3.729 | 1 | 0.0040 | 0.0080 | 0.0148 | 0.0218 | 0.0325 | 0.0431 | 17% |
| Y–Y | 3.729 | 1 | 0.0036 | 0.0069 | 0.0125 | 0.0184 | 0.0273 | 0.0363 | 19% |
| Y–Y | 3.729 | 1 | 0.0041 | 0.0083 | 0.0153 | 0.0226 | 0.0336 | 0.0447 | 3% |
| Y–Y | 3.729 | 1 | 0.0038 | 0.0070 | 0.0126 | 0.0186 | 0.0276 | 0.0367 | 21% |
| Y–Y | 3.729 | 1 | 0.0038 | 0.0066 | 0.0120 | 0.0176 | 0.0262 | 0.0348 | 29% |
| Y–Y | 3.729 | 1 | 0.0038 | 0.0070 | 0.0126 | 0.0186 | 0.0276 | 0.0367 | 21% |
| Y–Y | 3.729 | 1 | 0.0036 | 0.0062 | 0.0111 | 0.0163 | 0.0243 | 0.0322 | 33% |
| Y–Y | 3.729 | 1 | 0.0037 | 0.0065 | 0.0117 | 0.0172 | 0.0256 | 0.0340 | 23% |
| Y–Y | 3.729 | 1 | 0.0039 | 0.0072 | 0.0131 | 0.0194 | 0.0288 | 0.0383 | 19% |
| Y–Y | 3.729 | 1 | 0.0037 | 0.0069 | 0.0126 | 0.0185 | 0.0274 | 0.0365 | 20% |
| Y–Y | 3.904 | 1 | 0.0053 | 0.0143 | 0.0272 | 0.0405 | 0.0605 | 0.0805 | −24% |
| Y–Y | 3.910 | 1 | 0.0055 | 0.0154 | 0.0294 | 0.0438 | 0.0654 | 0.0871 | −28% |
| Y–Y | 4.049 | 1 | 0.0049 | 0.0108 | 0.0202 | 0.0300 | 0.0447 | 0.0595 | 10% |
| Y–Y | 4.382 | 1 | 0.0066 | 0.0202 | 0.0391 | 0.0583 | 0.0872 | 0.1162 | −40% |
| Y–Y | 4.383 | 1 | 0.0064 | 0.0193 | 0.0372 | 0.0555 | 0.0830 | 0.1105 | −38% |
| Y–Y | 4.446 | 1 | 0.0076 | 0.0251 | 0.0489 | 0.0730 | 0.1093 | 0.1456 | −47% |
| Y–Y | 4.447 | 1 | 0.0073 | 0.0240 | 0.0466 | 0.0696 | 0.1042 | 0.1388 | −45% |

Where a shell is narrow, a measurement sees its thermal σ² and the static variance of its lengths added together. By kind, and split at any gap of over 0.2 Å, these are:

| Pair | Contacts in the primitive cell | Mean length (Å) | Static variance (Å²) | Thermal σ² at 20 K (Å²) | At 300 K | Range of lengths (Å) | Range of σ² at 300 K |
| --- | --- | --- | --- | --- | --- | --- | --- |
| Al–Al | 4 | 3.729 | 0.0000 | 0.0153 | 0.1389 | 3.729 to 3.729 | 0.0245 to 0.2628 |
| Sr–Al | 1 | 4.527 | 0.0000 | 0.0066 | 0.0306 | 4.527 to 4.527 | 0.0306 to 0.0306 |
| Y–Al | 32 | 3.127 | 0.0028 | 0.0043 | 0.0129 | 3.076 to 3.311 | 0.0111 to 0.0171 |
| Sr–Sr from 3.73 Å | 9 | 3.901 | 0.0221 | 0.0042 | 0.0219 | 3.729 to 4.085 | 0.0158 to 0.0273 |
| Sr–Sr from 4.35 Å | 2 | 4.354 | 0.0000 | 0.0052 | 0.0322 | 4.354 to 4.354 | 0.0322 to 0.0322 |
| Sr–Y | 14 | 3.949 | 0.0365 | 0.0045 | 0.0252 | 3.681 to 4.296 | 0.0163 to 0.0366 |
| Y–Y from 3.44 Å | 59 | 3.632 | 0.0123 | 0.0036 | 0.0175 | 3.440 to 4.049 | 0.0111 to 0.0438 |
| Y–Y from 4.38 Å | 4 | 4.415 | 0.0010 | 0.0070 | 0.0641 | 4.382 to 4.447 | 0.0555 to 0.0730 |

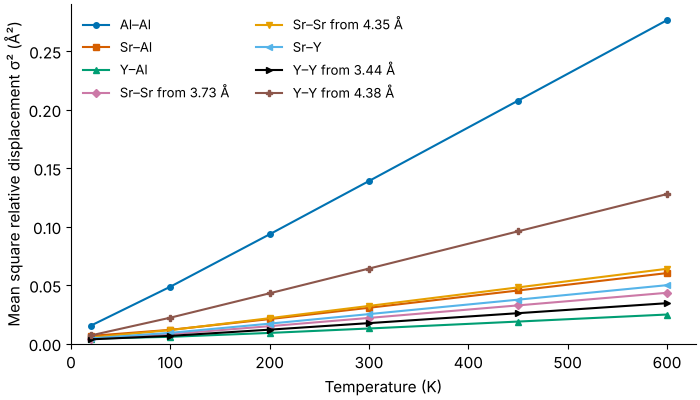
The mean σ² of each kind of near contact in S14. A stiff bond has a small value that rises slowly.

#### Pair distribution

Every pair within 13.5 Å adds a Gaussian of variance σ² at its distance. With ρᵢⱼ(r) the pairs of two elements per Å and per atom, each counted from both of its atoms, ρ the atoms per Å³ and w an element's weight, G(r) = Σ wᵢ·wⱼ·ρᵢⱼ(r)/(⟨w⟩²·r) − 4πr·ρ. Here ρ = 1/31.638. For X-rays w is taken as the atomic number, and for neutrons it is the natural element's scattering length in pymatgen's table. At 300 K, in 1/Å²:

| r (Å) | X-rays | neutrons |
| --- | --- | --- |
| 1.20 | −0.48 | −0.48 |
| 1.30 | −0.52 | −0.52 |
| 1.40 | −0.56 | −0.56 |
| 1.50 | −0.60 | −0.60 |
| 1.60 | −0.64 | −0.64 |
| 1.70 | −0.68 | −0.68 |
| 1.80 | −0.71 | −0.71 |
| 1.90 | −0.75 | −0.75 |
| 2.00 | −0.79 | −0.79 |
| 2.10 | −0.83 | −0.83 |
| 2.20 | −0.87 | −0.87 |
| 2.30 | −0.91 | −0.91 |
| 2.40 | −0.95 | −0.95 |
| 2.50 | −0.99 | −0.99 |
| 2.60 | −1.03 | −1.03 |
| 2.70 | −1.07 | −1.07 |
| 2.80 | −1.07 | −1.05 |
| 2.90 | −0.87 | −0.78 |
| 3.00 | −0.25 | 0.04 |
| 3.10 | 0.30 | 0.75 |
| 3.20 | 0.02 | 0.37 |
| 3.30 | −0.14 | −0.01 |
| 3.40 | 1.07 | 1.05 |
| 3.50 | 3.23 | 3.11 |
| 3.60 | 4.68 | 4.48 |
| 3.70 | 4.20 | 3.97 |
| 3.80 | 2.46 | 2.26 |
| 3.90 | 0.94 | 0.78 |
| 4.00 | 0.10 | −0.01 |
| 4.10 | −0.34 | −0.40 |
| 4.20 | −0.61 | −0.64 |
| 4.30 | −0.84 | −0.84 |
| 4.40 | −1.07 | −1.07 |
| 4.50 | −1.31 | −1.30 |
| 4.60 | −1.48 | −1.48 |
| 4.70 | −1.56 | −1.54 |
| 4.80 | −1.44 | −1.42 |
| 4.90 | −1.06 | −1.04 |
| 5.00 | −0.47 | −0.45 |
| 5.10 | −0.01 | 0.00 |
| 5.20 | −0.06 | −0.05 |
| 5.30 | −0.46 | −0.46 |
| 5.40 | −0.80 | −0.78 |
| 5.50 | −0.91 | −0.83 |
| 5.60 | −0.78 | −0.65 |
| 5.70 | −0.47 | −0.33 |
| 5.80 | −0.24 | −0.13 |
| 5.90 | −0.25 | −0.14 |
| 6.00 | −0.24 | −0.11 |
| 6.10 | 0.15 | 0.29 |
| 6.20 | 1.07 | 1.16 |
| 6.30 | 2.08 | 2.10 |
| 6.40 | 2.69 | 2.65 |
| 6.50 | 2.77 | 2.69 |
| 6.60 | 2.22 | 2.13 |
| 6.70 | 1.19 | 1.12 |
| 6.80 | 0.31 | 0.25 |
| 6.90 | −0.03 | −0.10 |
| 7.00 | −0.15 | −0.24 |
| 7.10 | −0.47 | −0.56 |
| 7.20 | −0.88 | −0.96 |
| 7.30 | −1.07 | −1.14 |
| 7.40 | −1.00 | −1.06 |
| 7.50 | −0.99 | −1.03 |
| 7.60 | −1.19 | −1.19 |
| 7.70 | −1.44 | −1.39 |
| 7.80 | −1.56 | −1.48 |
| 7.90 | −1.51 | −1.42 |
| 8.00 | −1.24 | −1.16 |

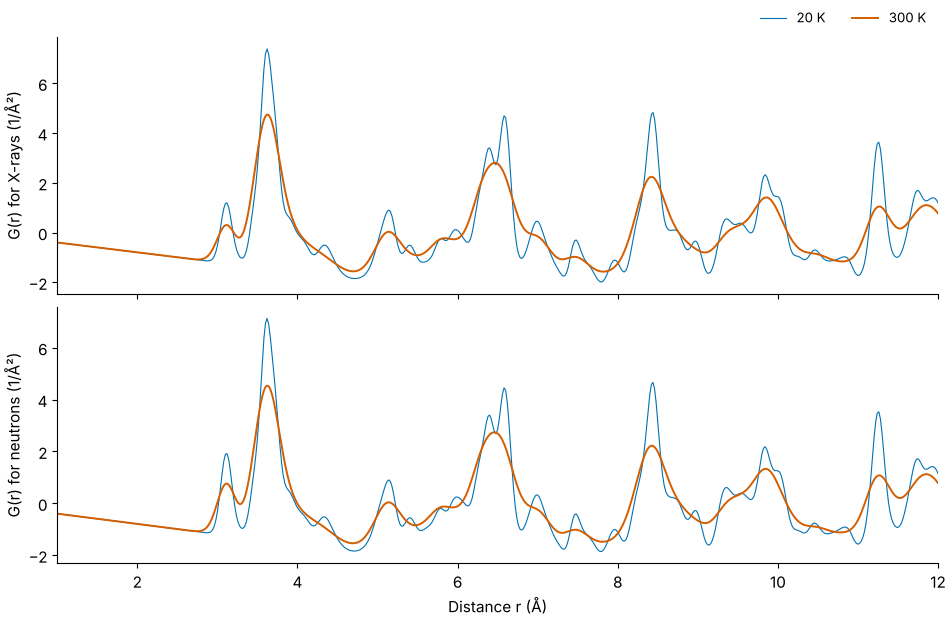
The reduced pair distribution function of S14 at 20 and 300 K, weighted for X-rays and for neutrons. The peaks' widths come from harmonic vibration alone, with no instrument's blur.

#### Kinetic energies and isotopes

An atom's kinetic energy K is half of its share of every mode's energy, and its mean force constant is its mass times its mean square angular frequency. K exceeds the classical 3kT/2 by an amount that, when hot, goes as the force constant over the mass, so among one element's sites the stiffest draws the heavy isotopes most. Modes too soft to count elsewhere are given their classical energy here. For a nominal isotope one unit heavier than the element's mean mass m, whether or not it has one, ln β = (K/kT − 3/2)/(m + 1), to first order in the mass. For the first site below at 300 K that is (42.007/25.852 − 1.5)/(26.98 + 1) = 4.46×10⁻³. Between two phases at equilibrium the difference of their 1000 ln β is the vibrational part of the fractionation, per thousand. In the heaviest elements the nucleus's size matters more.

| Element | Atoms | Nearest neighbour (Å) | K at 20 K (meV) | K at 300 K | K at 600 K | Force constant (N/m) | 1000 ln β at 300 K | At 600 K |
| --- | --- | --- | --- | --- | --- | --- | --- | --- |
| Al | 1 | 3.077 | 18.859 | 42.007 | 79.194 | 70 | 4.46 | 1.13 |
| Al | 1 | 3.076 | 18.898 | 42.019 | 79.200 | 71 | 4.48 | 1.14 |
| Al | 1 | 3.116 | 19.801 | 42.313 | 79.351 | 77 | 4.89 | 1.24 |
| Al | 1 | 3.109 | 19.654 | 42.255 | 79.321 | 76 | 4.81 | 1.22 |
| Sr | 1 | 3.729 | 8.001 | 39.379 | 77.858 | 42 | 0.26 | 0.07 |
| Sr | 1 | 3.729 | 7.507 | 39.314 | 77.825 | 37 | 0.23 | 0.06 |
| Sr | 1 | 3.681 | 8.140 | 39.400 | 77.868 | 43 | 0.27 | 0.07 |
| Y | 1 | 3.077 | 10.317 | 39.798 | 78.069 | 72 | 0.44 | 0.11 |
| Y | 1 | 3.440 | 8.603 | 39.465 | 77.901 | 49 | 0.30 | 0.07 |
| Y | 1 | 3.090 | 10.365 | 39.807 | 78.074 | 73 | 0.44 | 0.11 |
| Y | 1 | 3.093 | 10.370 | 39.807 | 78.074 | 73 | 0.44 | 0.11 |
| Y | 1 | 3.098 | 11.051 | 39.966 | 78.154 | 85 | 0.51 | 0.13 |
| Y | 1 | 3.076 | 10.363 | 39.807 | 78.074 | 73 | 0.44 | 0.11 |
| Y | 1 | 3.127 | 10.229 | 39.771 | 78.056 | 71 | 0.43 | 0.11 |
| Y | 1 | 3.116 | 9.976 | 39.713 | 78.026 | 66 | 0.40 | 0.10 |
| Y | 1 | 3.130 | 10.716 | 39.872 | 78.106 | 78 | 0.47 | 0.12 |
| Y | 1 | 3.109 | 9.741 | 39.670 | 78.004 | 63 | 0.38 | 0.10 |
| Y | 1 | 3.136 | 10.572 | 39.837 | 78.089 | 75 | 0.46 | 0.11 |
| Y | 1 | 3.126 | 10.348 | 39.797 | 78.069 | 72 | 0.44 | 0.11 |
| Y | 1 | 3.100 | 11.010 | 39.953 | 78.148 | 84 | 0.51 | 0.13 |

### Limits

The motion is harmonic, so the peaks are symmetric. These values have no error bar of their own. With the force constants interpolated between the supercell's own wave vectors, S14 has imaginary modes down to 0.18i THz, which are left out of any sum that meets them. At q = (−1, 7/15, 8/15) in the conventional cell's reciprocal axes, interpolation gives 0.18i THz, and a supercell that holds that wave vector gives 0.19i THz. So the potential has a weak instability there, and values that hang on the lowest modes are unsure. A shell ends at the widest gap in its distances that begins within 1.35 times the shortest. For loose contacts a small change of structure can move that end far, so their counts and means can't be compared between polymorphs. The Al–Al contacts stop at 3.729 Å, and the next is at 4.962 Å. The Sr–Al contacts stop at 4.527 Å, and the next is at 5.858 Å.

## Optical properties of Sr3Y13Al4 in polymorph S14

It is one ordered structure, in space group Cm.

#### Set-up

The cell has 20 atoms, and these vectors in Å, which fix the axes x, y and z and all fractional coordinates: a₁ = (3.7767, -0.0011, -0.0006); a₂ = (1.8864, 6.3257, 0.0234); a₃ = (1.8786, 0.7953, 26.9748). The ground state is that of r²SCAN+rVV10 in VASP, at 600 eV on a 9×5×2 mesh, with 185 valence electrons.

```
       N       E                     dE             d eps       ncg     rms          rms(c)
DAV:   1    -0.144180986767E+04   -0.14418E+04   -0.82954E+03 18024   0.165E+02    0.240E+02
DAV:   2    -0.636728602651E+04   -0.49255E+04   -0.11925E+05 18632   0.460E+02    0.639E+02
DAV:   3    -0.244026159191E+04    0.39270E+04   -0.62088E+03 14896   0.257E+02    0.560E+02
DAV:   4    -0.851933530384E+03    0.15883E+04   -0.24858E+03 16944   0.942E+01    0.311E+02
DAV:   5    -0.368165494691E+03    0.48377E+03   -0.13038E+04 18032   0.143E+02    0.509E+02
DAV:   6    -0.619004334121E+03   -0.25084E+03   -0.23228E+03 13536   0.102E+02    0.371E+02
DAV:   7    -0.652744567003E+03   -0.33740E+02   -0.20139E+02 15064   0.294E+01    0.160E+02
DAV:   8    -0.510623810833E+03    0.14212E+03   -0.20491E+03 15424   0.331E+01    0.143E+02
DAV:   9    -0.404311879591E+03    0.10631E+03   -0.58769E+02 14256   0.298E+01    0.118E+02
DAV:  10    -0.387035534924E+03    0.17276E+02   -0.23805E+02 14672   0.188E+01    0.107E+02
DAV:  11    -0.368614513319E+03    0.18421E+02   -0.69748E+01 14704   0.113E+01    0.801E+01
DAV:  12    -0.366215468717E+03    0.23990E+01   -0.19083E+01 13816   0.726E+00    0.764E+01
DAV:  13    -0.365561739480E+03    0.65373E+00   -0.25722E+00 13768   0.255E+00    0.759E+01
DAV:  14    -0.365395291316E+03    0.16645E+00   -0.18161E+00 14168   0.139E+00    0.761E+01
DAV:  15    -0.364961427416E+03    0.43386E+00   -0.97042E-02 13392   0.687E-01    0.756E+01
DAV:  16    -0.363006204276E+03    0.19552E+01   -0.56790E+00 12888   0.262E+00    0.745E+01
DAV:  17    -0.361073322559E+03    0.19329E+01   -0.26573E+00 13840   0.264E+00    0.722E+01
DAV:  18    -0.356555519910E+03    0.45178E+01   -0.24837E+00 13688   0.292E+00    0.634E+01
DAV:  19    -0.351963682661E+03    0.45918E+01   -0.73996E+00 13752   0.454E+00    0.506E+01
DAV:  20    -0.351660693212E+03    0.30299E+00   -0.15256E+00 14016   0.230E+00    0.497E+01
DAV:  21    -0.351700499857E+03   -0.39807E-01   -0.19275E-01 14248   0.940E-01    0.502E+01
DAV:  22    -0.350595757749E+03    0.11047E+01   -0.10941E+00 13080   0.197E+00    0.503E+01
DAV:  23    -0.350447942387E+03    0.14782E+00   -0.12088E+00 14128   0.173E+00    0.503E+01
DAV:  24    -0.350111697095E+03    0.33625E+00   -0.15563E+00 12776   0.170E+00    0.515E+01
DAV:  25    -0.350030771996E+03    0.80925E-01   -0.24140E-01 14040   0.102E+00    0.525E+01
DAV:  26    -0.350012540787E+03    0.18231E-01   -0.31185E-02 13576   0.411E-01    0.529E+01
DAV:  27    -0.349948678122E+03    0.63863E-01   -0.49700E-02 13712   0.521E-01    0.540E+01
DAV:  28    -0.349895388980E+03    0.53289E-01   -0.38727E-01 14336   0.147E+00    0.586E+01
DAV:  29    -0.350077566972E+03   -0.18218E+00   -0.11008E+00 13736   0.217E+00    0.669E+01
DAV:  30    -0.350062965207E+03    0.14602E-01   -0.13880E-01 13328   0.100E+00    0.672E+01
DAV:  31    -0.350079198632E+03   -0.16233E-01   -0.52741E-02 13352   0.470E-01    0.666E+01
DAV:  32    -0.350121204706E+03   -0.42006E-01   -0.15867E-02 13056   0.337E-01    0.677E+01
DAV:  33    -0.350137539898E+03   -0.16335E-01   -0.13274E-01 13136   0.642E-01    0.702E+01
DAV:  34    -0.350255472996E+03   -0.11793E+00   -0.45977E-02 13624   0.442E-01    0.724E+01
DAV:  35    -0.350164872748E+03    0.90600E-01   -0.15298E-02 12832   0.313E-01    0.701E+01
DAV:  36    -0.350245365516E+03   -0.80493E-01   -0.82748E-03 13064   0.245E-01    0.722E+01
DAV:  37    -0.350239365176E+03    0.60003E-02   -0.91919E-04 13400   0.699E-02    0.723E+01
DAV:  38    -0.350227959284E+03    0.11406E-01   -0.16379E-03 12336   0.795E-02    0.720E+01
DAV:  39    -0.350199977804E+03    0.27981E-01   -0.35070E-03 12984   0.130E-01    0.710E+01
DAV:  40    -0.349616815527E+03    0.58316E+00   -0.56130E-01 12224   0.165E+00    0.513E+01
DAV:  41    -0.349395208223E+03    0.22161E+00   -0.24293E-01 13576   0.107E+00    0.399E+01
DAV:  42    -0.349284519119E+03    0.11069E+00   -0.71336E-02 13416   0.569E-01    0.343E+01
DAV:  43    -0.349111522499E+03    0.17300E+00   -0.13369E-01 14104   0.716E-01    0.298E+01
DAV:  44    -0.349063071394E+03    0.48451E-01   -0.54098E-02 13624   0.569E-01    0.281E+01
DAV:  45    -0.348952230737E+03    0.11084E+00   -0.16903E-01 13856   0.766E-01    0.240E+01
DAV:  46    -0.348928706766E+03    0.23524E-01   -0.65885E-02 13296   0.524E-01    0.232E+01
DAV:  47    -0.349083277664E+03   -0.15457E+00   -0.17898E+00 13272   0.391E+00    0.155E+01
DAV:  48    -0.349073295822E+03    0.99818E-02   -0.26298E-01 13600   0.139E+00    0.153E+01
DAV:  49    -0.349065216271E+03    0.80796E-02   -0.12423E-02 15528   0.273E-01    0.156E+01
DAV:  50    -0.348945047036E+03    0.12017E+00   -0.14621E-01 12320   0.708E-01    0.131E+01
DAV:  51    -0.348770079466E+03    0.17497E+00   -0.55109E-01 13048   0.158E+00    0.964E+00
DAV:  52    -0.348809997799E+03   -0.39918E-01   -0.27875E-01 13648   0.178E+00    0.969E+00
DAV:  53    -0.348809368088E+03    0.62971E-03   -0.49919E-02 13384   0.605E-01    0.112E+01
DAV:  54    -0.348831286758E+03   -0.21919E-01   -0.30398E-02 14040   0.554E-01    0.142E+01
DAV:  55    -0.348902016137E+03   -0.70729E-01   -0.15220E-01 13976   0.117E+00    0.267E+01
DAV:  56    -0.348921352478E+03   -0.19336E-01   -0.21648E-02 14016   0.377E-01    0.278E+01
DAV:  57    -0.348975461604E+03   -0.54109E-01   -0.10384E-01 12776   0.728E-01    0.252E+01
DAV:  58    -0.349125560872E+03   -0.15010E+00   -0.15864E-01 14048   0.116E+00    0.478E+01
DAV:  59    -0.349099932255E+03    0.25629E-01   -0.28623E-02 12928   0.410E-01    0.412E+01
DAV:  60    -0.349078854305E+03    0.21078E-01   -0.37114E-02 13304   0.422E-01    0.333E+01
DAV:  61    -0.349063335582E+03    0.15519E-01   -0.85481E-03 13416   0.263E-01    0.335E+01
DAV:  62    -0.349022871647E+03    0.40464E-01   -0.44444E-02 13424   0.556E-01    0.259E+01
DAV:  63    -0.348953778096E+03    0.69094E-01   -0.56296E-02 14008   0.569E-01    0.236E+01
DAV:  64    -0.348933974231E+03    0.19804E-01   -0.10980E-02 14384   0.280E-01    0.229E+01
DAV:  65    -0.348916789306E+03    0.17185E-01   -0.35227E-03 13416   0.189E-01    0.229E+01
DAV:  66    -0.348897433839E+03    0.19355E-01   -0.40480E-03 13496   0.194E-01    0.225E+01
DAV:  67    -0.348904510189E+03   -0.70764E-02   -0.12876E-03 13208   0.111E-01    0.239E+01
DAV:  68    -0.348874911160E+03    0.29599E-01   -0.70961E-03 13352   0.266E-01    0.224E+01
DAV:  69    -0.348854779221E+03    0.20132E-01   -0.69862E-03 14552   0.235E-01    0.215E+01
DAV:  70    -0.348818284825E+03    0.36494E-01   -0.15971E-02 13784   0.422E-01    0.192E+01
DAV:  71    -0.348801930423E+03    0.16354E-01   -0.79400E-03 14592   0.265E-01    0.173E+01
DAV:  72    -0.348798770046E+03    0.31604E-02   -0.83905E-04 15248   0.791E-02    0.172E+01
DAV:  73    -0.348787840780E+03    0.10929E-01   -0.24267E-03 13656   0.163E-01    0.159E+01
DAV:  74    -0.348771256670E+03    0.16584E-01   -0.82526E-03 14168   0.290E-01    0.135E+01
DAV:  75    -0.348751954985E+03    0.19302E-01   -0.16393E-02 14216   0.461E-01    0.984E+00
DAV:  76    -0.348741168628E+03    0.10786E-01   -0.13166E-02 14616   0.400E-01    0.723E+00
DAV:  77    -0.348736263017E+03    0.49056E-02   -0.56650E-03 13896   0.273E-01    0.491E+00
DAV:  78    -0.348734182812E+03    0.20802E-02   -0.25684E-03 14232   0.180E-01    0.372E+00
DAV:  79    -0.348733117055E+03    0.10658E-02   -0.13686E-03 13840   0.133E-01    0.273E+00
DAV:  80    -0.348732374024E+03    0.74303E-03   -0.18112E-03 13616   0.159E-01    0.135E+00
DAV:  81    -0.348732300245E+03    0.73779E-04   -0.74399E-04 14432   0.869E-02    0.722E-01
DAV:  82    -0.348732299142E+03    0.11029E-05   -0.13843E-04 14232   0.403E-02    0.318E-01
DAV:  83    -0.348732295283E+03    0.38588E-05   -0.36590E-05 10736   0.195E-02
   1 F= -.34873230E+03 E0= -.34867388E+03  d E =-.116822E+00
```

Its density was then held while many empty bands were found on other meshes. ε₂ is the sum of the squared dipoles of all the vertical transitions at each energy, broadened by Gaussians of 0.2 eV, and ε₁ follows from it by the Kramers–Kronig relation. This treats electrons and holes as independent, so it has no excitons, no local fields and no transitions that need a phonon. These are the optical run's main settings.

```
ENCUT = 600
NBANDS = 281
ISMEAR = 0
SIGMA = 0.2
METAGGA = R2SCAN
LUSE_VDW = True
BPARAM = 11.95
CPARAM = 0.0093
ICHARG = 11
LOPTICS = True
OMEGAMAX = 120
NEDOS = 12001
CSHIFT = 0.01
```

#### Convergence

Bands cross the Fermi level, so there is no gap, and the free electrons screen light with a plasma energy ωp, which their velocities at the Fermi level set. The run has no spin. Magnetic order or a larger cell, which it doesn't allow, could open a gap. A run is complete up to its top band's lowest level, measured from the Fermi level, and VASP rounds the number of bands up to suit its processors.

On the 8×5×2 mesh VASP gives this tensor of ωp², in eV²:

```
 plasma frequency squared (from intraband transitions)
       3.268      -0.057       0.041
      -0.057       1.394       0.079
       0.041       0.079       0.705
```

On the 9×5×2 mesh VASP gives this tensor of ωp², in eV²:

```
 plasma frequency squared (from intraband transitions)
       2.824       0.013      -0.013
       0.013       1.457       0.102
      -0.013       0.102       0.670
```

On the 10×6×2 mesh VASP gives this tensor of ωp², in eV²:

```
 plasma frequency squared (from intraband transitions)
       3.089       0.040       0.033
       0.040       1.498       0.025
       0.033       0.025       0.829
```

| Mesh | Distinct points | Bands | Complete to (eV) | ωp² along x (eV²) | Along y | Along z |
| --- | --- | --- | --- | --- | --- | --- |
| 8×5×2 | 42 | 288 | 18.66 | 3.27 | 1.39 | 0.70 |
| 9×5×2 | 46 | 288 | 18.69 | 2.82 | 1.46 | 0.67 |
| 10×6×2 | 64 | 288 | 18.7 | 3.09 | 1.50 | 0.83 |

A metal's sums are rough, so the meshes are averaged. The free electrons add −ωp² / (ω (ω + iγ)) to the tensor, with an assumed damping γ of 0.1 eV. VASP's mean ωp² is 1.748 eV², whose root is 1.32 eV.

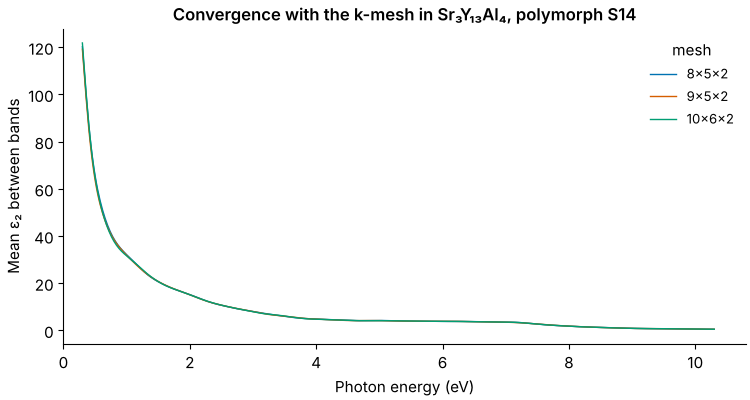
The mean ε₂ of transitions between bands on each k-mesh, as calculated, with no shift and no further smoothing.

#### The spectrum

 These are rows of VASP's imaginary part, every 0.1 eV and then every 0.5, on the 10×6×2 mesh, which has only the transitions between bands.

```
  frequency dependent IMAGINARY DIELECTRIC FUNCTION (independent particle, no local field effects) density-density
     E(ev)      X         Y         Z
    0.100000  111.147061  111.603286  109.896950
    0.200000  144.989649  146.155506  148.306159
    0.300000  118.896513  118.849438  127.777215
    0.400000   84.494981   82.610185   95.887184
    0.500000   61.823547   60.029187   73.407886
    0.600000   48.930811   48.335803   58.432556
    0.700000   41.550778   41.644665   47.051530
    0.800000   36.964380   37.439943   38.855994
    0.900000   33.729611   34.685145   33.950925
    1.000000   31.325260   32.314330   31.215851
    1.100000   29.254062   29.740899   29.115607
    1.200000   27.046909   27.164706   26.784010
    1.300000   24.830953   24.831477   24.248354
    1.400000   22.995953   22.629607   21.929919
    1.500000   21.610501   20.495171   20.075367
    1.600000   20.446797   18.708461   18.612374
    1.700000   19.285129   17.561080   17.406342
    1.800000   18.034480   16.914901   16.397608
    1.900000   16.669064   16.341893   15.488507
    2.000000   15.217837   15.604258   14.598708
    2.100000   13.793362   14.760369   13.737136
    2.200000   12.512244   13.887125   12.931569
    2.300000   11.432416   12.976537   12.223947
    2.400000   10.576911   12.058003   11.629705
    2.500000    9.904957   11.214529   11.084969
    2.600000    9.316987   10.518432   10.499142
    2.700000    8.753396   10.009968    9.831309
    2.800000    8.218416    9.628716    9.140176
    2.900000    7.716176    9.187164    8.522270
    3.000000    7.237046    8.576338    7.996336
    3.100000    6.791105    7.941052    7.546480
    3.200000    6.401050    7.496843    7.189463
    3.300000    6.058203    7.254225    6.906909
    3.400000    5.717967    7.042193    6.631800
    3.500000    5.356150    6.725215    6.312323
    3.600000    5.003244    6.310120    5.936024
    3.700000    4.699618    5.902050    5.529904
    3.800000    4.467138    5.613588    5.152037
    3.900000    4.326266    5.456542    4.863937
    4.000000    4.278119    5.339505    4.686419
    4.100000    4.280110    5.191323    4.590314
    4.200000    4.274141    5.000925    4.539554
    4.300000    4.237721    4.775943    4.510708
    4.400000    4.191320    4.523789    4.489843
    4.500000    4.154006    4.262642    4.470964
    4.600000    4.136559    4.048053    4.440764
    4.700000    4.169719    3.932981    4.383742
    4.800000    4.271599    3.907278    4.301437
    4.900000    4.394826    3.934697    4.204734
    5.000000    4.454113    3.992747    4.113627
    5.100000    4.401892    4.045607    4.060221
    5.200000    4.266545    4.050286    4.049213
    5.300000    4.122212    4.011750    4.041523
    5.400000    4.022455    3.983704    4.011568
    5.500000    3.971145    3.995128    3.983602
    5.600000    3.939964    3.999147    3.991372
    5.700000    3.903708    3.931004    4.029068
    5.800000    3.864859    3.804774    4.065071
    5.900000    3.845464    3.693346    4.094992
    6.000000    3.871170    3.624325    4.123640
    6.100000    3.945867    3.564010    4.112213
    6.200000    4.024333    3.493666    4.026015
    6.300000    4.054779    3.434801    3.900728
    6.400000    4.051041    3.401517    3.791796
    6.500000    4.049493    3.386176    3.717388
    6.600000    4.018964    3.383751    3.679502
    6.700000    3.920389    3.394689    3.667841
    6.800000    3.805427    3.402019    3.642687
    6.900000    3.753007    3.382726    3.579461
    7.000000    3.756804    3.345819    3.505386
    7.100000    3.727708    3.308675    3.433003
    7.200000    3.574549    3.255354    3.316048
    7.300000    3.287249    3.152605    3.127243
    7.400000    2.940304    2.996724    2.905124
    7.500000    2.612322    2.818217    2.694016
    7.600000    2.340475    2.632492    2.508688
    7.700000    2.126077    2.434121    2.347284
    7.800000    1.949719    2.242647    2.192495
    7.900000    1.793027    2.091245    2.029113
    8.000000    1.646999    1.972084    1.866859
    8.100000    1.510721    1.850788    1.725585
    8.200000    1.391830    1.722581    1.613476
    8.300000    1.294865    1.606216    1.522820
    8.400000    1.214120    1.501252    1.436346
    8.500000    1.140924    1.394900    1.341870
    8.600000    1.071357    1.290821    1.238867
    8.700000    1.005955    1.196178    1.133805
    8.800000    0.945049    1.107564    1.037911
    8.900000    0.892981    1.022700    0.960451
    9.000000    0.857108    0.943572    0.902706
    9.100000    0.836044    0.871518    0.858844
    9.200000    0.823621    0.809699    0.820982
    9.300000    0.817618    0.762927    0.786434
    9.400000    0.816121    0.730826    0.757124
    9.500000    0.817790    0.706339    0.733063
    9.600000    0.823484    0.680650    0.711401
    9.700000    0.825070    0.648886    0.688636
    9.800000    0.801703    0.613402    0.663248
    9.900000    0.742311    0.579448    0.637909
   10.000000    0.664407    0.550753    0.615065
   10.100000    0.597585    0.528945    0.591683
   10.200000    0.553487    0.512398    0.564250
   10.300000    0.523243    0.497374    0.534229
   10.500000    0.472355    0.466177    0.474655
   11.000000    0.395485    0.380637    0.364756
   11.500000    0.348712    0.296786    0.313732
   12.000000    0.267599    0.228435    0.229962
   12.500000    0.232490    0.201518    0.202572
   13.000000    0.193891    0.180281    0.179454
   13.500000    0.149290    0.146453    0.151762
   14.000000    0.113747    0.135263    0.123940
   14.500000    0.102288    0.122523    0.114551
   15.000000    0.089647    0.111879    0.103622
   15.500000    0.088867    0.100543    0.089675
   16.000000    0.082400    0.090035    0.082101
   16.500000    0.080182    0.080702    0.075520
   17.000000    0.075315    0.075957    0.073995
   17.500000    0.070334    0.066638    0.068600
   18.000000    0.064090    0.062427    0.062415
   18.500000    0.080350    0.075503    0.077335
```

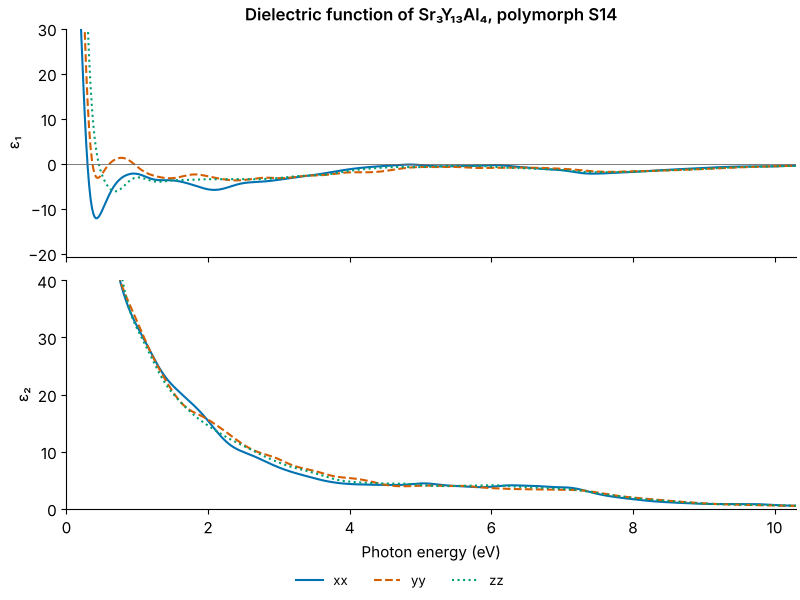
The real (top) and imaginary (bottom) diagonal parts of the dielectric tensor from independent transitions in r²SCAN+rVV10, with the free electrons' term. It is drawn from 0.1 eV, with the scales cut.

The table gives the tensor that results, in the axes above, each value as a mean over 0.02 eV. The complex index is n + ik = √ε, the absorption coefficient is α = 4πk/λ, and the reflectance face on is |(√ε − 1)/(√ε + 1)|². In the table n, k and α are those of the mean of the tensor's diagonal, and R is the mean over its three principal polarisations.

| Energy (eV) | ε₁ xx | ε₁ yy | ε₁ zz | ε₂ xx | ε₂ yy | ε₂ zz | n | k | α (1/µm) | R (%) |
| --- | --- | --- | --- | --- | --- | --- | --- | --- | --- | --- |
| 0.2 | 31.91 | 61.94 | 90.48 | 172.97 | 156.65 | 155.56 | 10.827 | 7.469 | 15.14 | 78.0 |
| 0.3 | -0.85 | 13.18 | 30.93 | 127.88 | 120.20 | 130.62 | 8.410 | 7.505 | 22.82 | 76.9 |
| 0.4 | -11.92 | -2.42 | 5.41 | 88.69 | 82.85 | 97.26 | 6.583 | 6.805 | 27.59 | 74.7 |
| 0.5 | -10.53 | -2.33 | -2.42 | 64.31 | 60.55 | 74.00 | 5.540 | 5.982 | 30.32 | 71.8 |
| 0.6 | -7.02 | -0.16 | -5.36 | 50.76 | 49.10 | 58.81 | 4.943 | 5.349 | 32.53 | 69.0 |
| 0.7 | -4.40 | 1.02 | -6.15 | 42.96 | 42.61 | 47.56 | 4.545 | 4.882 | 34.64 | 66.7 |
| 0.8 | -2.94 | 1.25 | -5.15 | 37.99 | 38.52 | 39.49 | 4.269 | 4.528 | 36.72 | 64.7 |
| 0.9 | -2.29 | 0.57 | -3.71 | 34.51 | 35.57 | 34.50 | 4.068 | 4.285 | 39.09 | 63.1 |
| 1.0 | -2.28 | -0.69 | -3.07 | 31.89 | 32.79 | 31.46 | 3.879 | 4.131 | 41.87 | 62.1 |
| 1.1 | -2.79 | -1.81 | -3.32 | 29.58 | 29.87 | 29.01 | 3.672 | 4.015 | 44.77 | 61.3 |
| 1.2 | -3.38 | -2.52 | -3.82 | 27.20 | 27.12 | 26.49 | 3.456 | 3.897 | 47.39 | 60.6 |
| 1.3 | -3.66 | -2.95 | -4.03 | 24.91 | 24.70 | 23.99 | 3.259 | 3.764 | 49.59 | 59.7 |
| 1.4 | -3.68 | -3.20 | -3.91 | 23.03 | 22.51 | 21.87 | 3.095 | 3.630 | 51.51 | 58.7 |
| 1.5 | -3.73 | -3.23 | -3.73 | 21.59 | 20.53 | 20.21 | 2.959 | 3.510 | 53.36 | 57.7 |
| 1.6 | -3.96 | -2.98 | -3.66 | 20.39 | 18.86 | 18.82 | 2.841 | 3.406 | 55.24 | 56.9 |
| 1.7 | -4.34 | -2.61 | -3.62 | 19.25 | 17.66 | 17.56 | 2.736 | 3.318 | 57.17 | 56.1 |
| 1.8 | -4.81 | -2.40 | -3.57 | 18.09 | 16.89 | 16.42 | 2.638 | 3.248 | 59.26 | 55.6 |
| 1.9 | -5.31 | -2.51 | -3.50 | 16.83 | 16.30 | 15.42 | 2.534 | 3.193 | 61.49 | 55.3 |
| 2.0 | -5.71 | -2.83 | -3.46 | 15.40 | 15.61 | 14.55 | 2.419 | 3.139 | 63.63 | 55.1 |
| 2.1 | -5.84 | -3.17 | -3.47 | 13.87 | 14.79 | 13.74 | 2.300 | 3.073 | 65.42 | 54.8 |
| 2.2 | -5.63 | -3.44 | -3.47 | 12.44 | 13.93 | 12.97 | 2.189 | 2.995 | 66.78 | 54.4 |
| 2.3 | -5.17 | -3.65 | -3.44 | 11.29 | 13.02 | 12.26 | 2.094 | 2.911 | 67.86 | 53.7 |
| 2.4 | -4.68 | -3.72 | -3.44 | 10.49 | 12.09 | 11.62 | 2.015 | 2.830 | 68.83 | 53.0 |
| 2.5 | -4.33 | -3.65 | -3.46 | 9.93 | 11.23 | 11.01 | 1.945 | 2.757 | 69.85 | 52.3 |
| 2.6 | -4.15 | -3.46 | -3.50 | 9.44 | 10.50 | 10.39 | 1.879 | 2.690 | 70.90 | 51.7 |
| 2.7 | -4.06 | -3.26 | -3.49 | 8.91 | 9.96 | 9.75 | 1.816 | 2.627 | 71.88 | 51.1 |
| 2.8 | -3.95 | -3.14 | -3.42 | 8.33 | 9.55 | 9.15 | 1.756 | 2.566 | 72.82 | 50.6 |
| 2.9 | -3.80 | -3.16 | -3.31 | 7.76 | 9.17 | 8.60 | 1.696 | 2.509 | 73.76 | 50.1 |
| 3.0 | -3.59 | -3.23 | -3.20 | 7.23 | 8.67 | 8.10 | 1.633 | 2.450 | 74.50 | 49.6 |
| 3.1 | -3.36 | -3.20 | -3.05 | 6.77 | 8.10 | 7.63 | 1.573 | 2.382 | 74.86 | 48.9 |
| 3.2 | -3.13 | -3.03 | -2.87 | 6.37 | 7.58 | 7.24 | 1.528 | 2.311 | 74.96 | 48.0 |
| 3.3 | -2.91 | -2.82 | -2.74 | 6.01 | 7.20 | 6.92 | 1.493 | 2.248 | 75.19 | 47.1 |
| 3.4 | -2.71 | -2.69 | -2.67 | 5.68 | 6.93 | 6.60 | 1.458 | 2.195 | 75.64 | 46.4 |
| 3.5 | -2.51 | -2.64 | -2.61 | 5.34 | 6.64 | 6.25 | 1.417 | 2.144 | 76.04 | 45.7 |
| 3.6 | -2.27 | -2.58 | -2.52 | 5.03 | 6.28 | 5.86 | 1.374 | 2.084 | 76.04 | 44.9 |
| 3.7 | -2.00 | -2.44 | -2.36 | 4.77 | 5.92 | 5.48 | 1.338 | 2.014 | 75.53 | 43.8 |
| 3.8 | -1.73 | -2.23 | -2.12 | 4.57 | 5.65 | 5.14 | 1.319 | 1.941 | 74.75 | 42.2 |
| 3.9 | -1.47 | -2.04 | -1.85 | 4.43 | 5.48 | 4.90 | 1.315 | 1.876 | 74.16 | 40.7 |
| 4.0 | -1.24 | -1.94 | -1.60 | 4.33 | 5.37 | 4.74 | 1.318 | 1.826 | 74.01 | 39.3 |
| 4.1 | -1.04 | -1.92 | -1.39 | 4.27 | 5.23 | 4.64 | 1.319 | 1.786 | 74.24 | 38.3 |
| 4.2 | -0.87 | -1.93 | -1.22 | 4.24 | 5.03 | 4.56 | 1.315 | 1.752 | 74.59 | 37.4 |
| 4.3 | -0.74 | -1.91 | -1.07 | 4.21 | 4.77 | 4.50 | 1.307 | 1.717 | 74.85 | 36.7 |
| 4.4 | -0.62 | -1.82 | -0.96 | 4.19 | 4.47 | 4.46 | 1.301 | 1.680 | 74.93 | 35.9 |
| 4.5 | -0.52 | -1.63 | -0.86 | 4.17 | 4.20 | 4.42 | 1.299 | 1.641 | 74.85 | 35.0 |
| 4.6 | -0.43 | -1.38 | -0.78 | 4.15 | 4.02 | 4.41 | 1.307 | 1.604 | 74.79 | 33.9 |
| 4.7 | -0.31 | -1.14 | -0.75 | 4.16 | 3.95 | 4.41 | 1.322 | 1.576 | 75.10 | 33.0 |
| 4.8 | -0.22 | -0.95 | -0.77 | 4.23 | 3.94 | 4.38 | 1.339 | 1.562 | 76.01 | 32.4 |
| 4.9 | -0.21 | -0.82 | -0.80 | 4.35 | 3.98 | 4.29 | 1.349 | 1.559 | 77.43 | 32.2 |
| 5.0 | -0.32 | -0.75 | -0.78 | 4.44 | 4.03 | 4.17 | 1.349 | 1.561 | 79.11 | 32.3 |
| 5.1 | -0.47 | -0.75 | -0.72 | 4.42 | 4.06 | 4.06 | 1.338 | 1.561 | 80.69 | 32.3 |
| 5.2 | -0.58 | -0.77 | -0.63 | 4.31 | 4.03 | 3.99 | 1.324 | 1.553 | 81.86 | 32.2 |
| 5.3 | -0.62 | -0.75 | -0.55 | 4.17 | 3.99 | 3.97 | 1.314 | 1.539 | 82.66 | 31.9 |
| 5.4 | -0.60 | -0.73 | -0.50 | 4.06 | 3.98 | 3.97 | 1.311 | 1.526 | 83.52 | 31.6 |
| 5.5 | -0.59 | -0.74 | -0.46 | 3.98 | 4.00 | 3.98 | 1.311 | 1.521 | 84.78 | 31.5 |
| 5.6 | -0.57 | -0.81 | -0.45 | 3.90 | 4.00 | 4.01 | 1.305 | 1.521 | 86.33 | 31.6 |
| 5.7 | -0.53 | -0.91 | -0.45 | 3.83 | 3.93 | 4.04 | 1.295 | 1.519 | 87.77 | 31.7 |
| 5.8 | -0.47 | -0.96 | -0.49 | 3.78 | 3.81 | 4.08 | 1.285 | 1.514 | 88.99 | 31.6 |
| 5.9 | -0.39 | -0.96 | -0.56 | 3.79 | 3.69 | 4.11 | 1.280 | 1.509 | 90.23 | 31.6 |
| 6.0 | -0.33 | -0.94 | -0.67 | 3.85 | 3.61 | 4.12 | 1.279 | 1.510 | 91.83 | 31.7 |
| 6.1 | -0.35 | -0.92 | -0.79 | 3.97 | 3.55 | 4.09 | 1.274 | 1.519 | 93.90 | 32.0 |
| 6.2 | -0.45 | -0.90 | -0.89 | 4.07 | 3.50 | 4.00 | 1.261 | 1.530 | 96.15 | 32.4 |
| 6.3 | -0.61 | -0.89 | -0.96 | 4.10 | 3.46 | 3.91 | 1.243 | 1.538 | 98.23 | 32.9 |
| 6.4 | -0.76 | -0.89 | -1.00 | 4.07 | 3.43 | 3.84 | 1.225 | 1.543 | 100.11 | 33.2 |
| 6.5 | -0.87 | -0.89 | -1.05 | 4.04 | 3.42 | 3.78 | 1.209 | 1.549 | 102.06 | 33.6 |
| 6.6 | -1.00 | -0.92 | -1.11 | 4.00 | 3.41 | 3.73 | 1.191 | 1.558 | 104.22 | 34.1 |
| 6.7 | -1.14 | -0.95 | -1.17 | 3.93 | 3.39 | 3.68 | 1.170 | 1.567 | 106.43 | 34.7 |
| 6.8 | -1.24 | -1.00 | -1.25 | 3.84 | 3.38 | 3.62 | 1.147 | 1.576 | 108.59 | 35.3 |
| 6.9 | -1.33 | -1.07 | -1.34 | 3.78 | 3.36 | 3.56 | 1.126 | 1.586 | 110.89 | 36.0 |
| 7.0 | -1.47 | -1.15 | -1.43 | 3.76 | 3.34 | 3.49 | 1.102 | 1.602 | 113.64 | 36.9 |
| 7.1 | -1.69 | -1.24 | -1.55 | 3.70 | 3.31 | 3.42 | 1.070 | 1.625 | 116.90 | 38.1 |
| 7.2 | -1.95 | -1.37 | -1.69 | 3.52 | 3.27 | 3.31 | 1.022 | 1.647 | 120.21 | 39.8 |
| 7.3 | -2.14 | -1.53 | -1.83 | 3.24 | 3.18 | 3.13 | 0.960 | 1.659 | 122.77 | 41.7 |
| 7.4 | -2.23 | -1.67 | -1.91 | 2.91 | 3.02 | 2.91 | 0.892 | 1.653 | 123.99 | 43.5 |
| 7.5 | -2.22 | -1.77 | -1.93 | 2.61 | 2.83 | 2.70 | 0.830 | 1.631 | 124.01 | 44.8 |
| 7.6 | -2.16 | -1.82 | -1.92 | 2.35 | 2.63 | 2.51 | 0.779 | 1.603 | 123.46 | 45.7 |
| 7.7 | -2.07 | -1.83 | -1.90 | 2.14 | 2.43 | 2.35 | 0.733 | 1.572 | 122.71 | 46.5 |
| 7.8 | -1.99 | -1.81 | -1.88 | 1.97 | 2.24 | 2.19 | 0.692 | 1.540 | 121.76 | 47.2 |
| 7.9 | -1.92 | -1.75 | -1.86 | 1.82 | 2.08 | 2.04 | 0.656 | 1.507 | 120.68 | 47.7 |
| 8.0 | -1.84 | -1.71 | -1.81 | 1.67 | 1.96 | 1.88 | 0.623 | 1.475 | 119.59 | 48.3 |
| 8.1 | -1.76 | -1.68 | -1.75 | 1.53 | 1.85 | 1.73 | 0.591 | 1.441 | 118.34 | 48.8 |
| 8.2 | -1.67 | -1.64 | -1.67 | 1.40 | 1.73 | 1.61 | 0.562 | 1.406 | 116.82 | 49.2 |
| 8.3 | -1.57 | -1.60 | -1.60 | 1.29 | 1.61 | 1.51 | 0.537 | 1.370 | 115.22 | 49.4 |
| 8.4 | -1.47 | -1.56 | -1.53 | 1.20 | 1.50 | 1.43 | 0.516 | 1.336 | 113.73 | 49.6 |
| 8.5 | -1.37 | -1.51 | -1.49 | 1.13 | 1.40 | 1.34 | 0.494 | 1.303 | 112.30 | 49.8 |
| 8.6 | -1.28 | -1.45 | -1.44 | 1.06 | 1.29 | 1.25 | 0.473 | 1.271 | 110.78 | 50.1 |
| 8.7 | -1.20 | -1.39 | -1.39 | 1.01 | 1.20 | 1.15 | 0.452 | 1.237 | 109.10 | 50.3 |
| 8.8 | -1.12 | -1.33 | -1.32 | 0.95 | 1.11 | 1.05 | 0.432 | 1.201 | 107.15 | 50.6 |
| 8.9 | -1.04 | -1.27 | -1.23 | 0.90 | 1.02 | 0.96 | 0.414 | 1.162 | 104.86 | 50.6 |
| 9.0 | -0.95 | -1.20 | -1.14 | 0.86 | 0.94 | 0.90 | 0.401 | 1.122 | 102.33 | 50.2 |
| 9.1 | -0.87 | -1.12 | -1.06 | 0.83 | 0.87 | 0.85 | 0.393 | 1.082 | 99.77 | 49.4 |
| 9.2 | -0.80 | -1.04 | -0.98 | 0.82 | 0.81 | 0.81 | 0.390 | 1.044 | 97.36 | 48.3 |
| 9.3 | -0.74 | -0.96 | -0.91 | 0.82 | 0.76 | 0.78 | 0.390 | 1.010 | 95.23 | 47.1 |
| 9.4 | -0.69 | -0.89 | -0.84 | 0.82 | 0.73 | 0.76 | 0.391 | 0.980 | 93.39 | 46.0 |
| 9.5 | -0.66 | -0.83 | -0.79 | 0.82 | 0.70 | 0.74 | 0.394 | 0.955 | 91.91 | 44.9 |
| 9.6 | -0.63 | -0.77 | -0.74 | 0.82 | 0.68 | 0.72 | 0.396 | 0.934 | 90.91 | 44.0 |
| 9.7 | -0.63 | -0.73 | -0.71 | 0.81 | 0.65 | 0.70 | 0.392 | 0.918 | 90.28 | 43.8 |
| 9.8 | -0.64 | -0.69 | -0.67 | 0.78 | 0.62 | 0.67 | 0.381 | 0.901 | 89.50 | 44.1 |
| 9.9 | -0.64 | -0.64 | -0.63 | 0.72 | 0.58 | 0.63 | 0.367 | 0.878 | 88.10 | 44.5 |
| 10.0 | -0.61 | -0.58 | -0.59 | 0.65 | 0.55 | 0.61 | 0.354 | 0.849 | 86.00 | 44.6 |
| 10.1 | -0.56 | -0.53 | -0.55 | 0.59 | 0.53 | 0.59 | 0.347 | 0.816 | 83.55 | 44.1 |
| 10.2 | -0.50 | -0.48 | -0.51 | 0.55 | 0.51 | 0.56 | 0.344 | 0.785 | 81.17 | 43.2 |
| 10.5 | -0.37 | -0.36 | -0.42 | 0.49 | 0.47 | 0.48 | 0.340 | 0.705 | 75.05 | 40.7 |
| 11.0 | -0.18 | -0.22 | -0.22 | 0.40 | 0.38 | 0.37 | 0.337 | 0.567 | 63.20 | 36.1 |
| 11.5 | -0.04 | -0.07 | -0.07 | 0.34 | 0.29 | 0.31 | 0.360 | 0.437 | 50.89 | 29.5 |
| 12.0 | 0.07 | 0.09 | 0.07 | 0.28 | 0.23 | 0.23 | 0.411 | 0.299 | 36.41 | 21.0 |
| 12.5 | 0.20 | 0.23 | 0.21 | 0.23 | 0.20 | 0.20 | 0.506 | 0.210 | 26.57 | 12.5 |
| 13.0 | 0.30 | 0.32 | 0.32 | 0.19 | 0.18 | 0.18 | 0.581 | 0.158 | 20.78 | 7.9 |
| 13.5 | 0.40 | 0.42 | 0.41 | 0.15 | 0.15 | 0.15 | 0.649 | 0.114 | 15.55 | 5.0 |
| 14.0 | 0.49 | 0.52 | 0.50 | 0.12 | 0.14 | 0.12 | 0.715 | 0.088 | 12.45 | 3.0 |
| 14.5 | 0.59 | 0.59 | 0.59 | 0.10 | 0.12 | 0.11 | 0.772 | 0.073 | 10.79 | 1.8 |
| 15.0 | 0.67 | 0.66 | 0.66 | 0.09 | 0.11 | 0.10 | 0.817 | 0.063 | 9.52 | 1.1 |
| 15.5 | 0.74 | 0.73 | 0.73 | 0.09 | 0.10 | 0.09 | 0.860 | 0.054 | 8.41 | 0.7 |
| 16.0 | 0.81 | 0.80 | 0.80 | 0.08 | 0.09 | 0.08 | 0.898 | 0.047 | 7.62 | 0.4 |
| 16.5 | 0.88 | 0.87 | 0.87 | 0.08 | 0.08 | 0.08 | 0.936 | 0.043 | 7.12 | 0.2 |
| 17.0 | 0.94 | 0.93 | 0.94 | 0.07 | 0.07 | 0.08 | 0.969 | 0.039 | 6.67 | 0.1 |
| 17.5 | 1.02 | 1.01 | 1.00 | 0.07 | 0.07 | 0.07 | 1.004 | 0.034 | 6.07 | 0.0 |
| 18.0 | 1.10 | 1.09 | 1.08 | 0.07 | 0.06 | 0.06 | 1.045 | 0.030 | 5.50 | 0.1 |
| 18.5 | 1.23 | 1.22 | 1.21 | 0.08 | 0.07 | 0.08 | 1.104 | 0.035 | 6.56 | 0.3 |

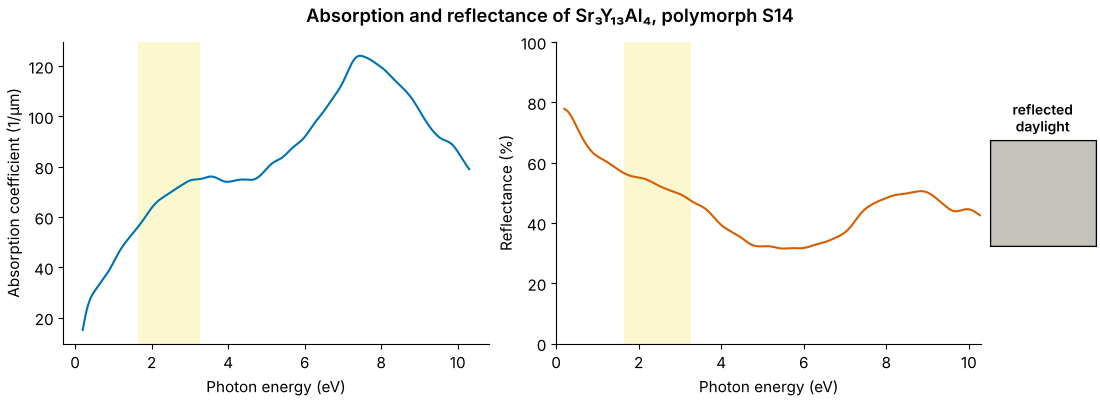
The absorption coefficient of the mean permittivity (left), and the reflectance face on as a mean over polarisations, smoothed by 0.05 eV (middle). Yellow marks the visible range. The square is the colour of reflected daylight.

Reflected daylight has the CIELAB coordinates L* 78, a* 0, b* 3, which is light grey.

#### Energy loss and films

A fast electron loses energy in proportion to −Im(1/ε), which peaks at a plasmon, where ε₁ passes through zero. A peak at which ε₁ stays far from zero comes from transitions between bands, and the main plasmon can lie above the range shown. Local fields, which are left out, move such peaks.

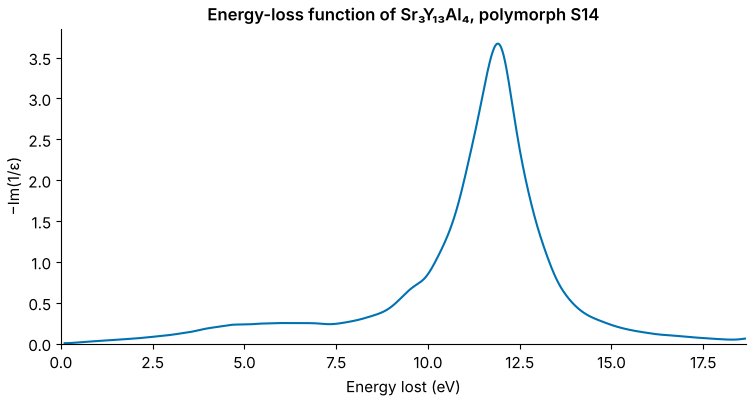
The loss function of the mean permittivity, as fast electrons would see it at small angles, smoothed by 0.1 eV.

| Peak (eV) | −Im(1/ε) | ε₁ there | ε₂ there |
| --- | --- | --- | --- |
| 11.90 | 3.67 | 0.05 | 0.26 |

A free-standing film of thickness d passes the share |(1 − r²) e^(iδ) / (1 − r² e^(2iδ))|² of the light, with r = (√ε − 1)/(√ε + 1) and δ = 2π √ε d/λ. The table gives it in %, for the mean permittivity.

| Wavelength (nm) | 5 nm | 20 nm | 50 nm |
| --- | --- | --- | --- |
| 193 | 57.3 | 14.2 | 0.8 |
| 248 | 61.7 | 19.5 | 2.1 |
| 355 | 60.8 | 18.5 | 2.1 |
| 405 | 58.2 | 16.8 | 2.0 |
| 486 | 55.1 | 15.4 | 2.0 |
| 589 | 52.2 | 14.1 | 2.1 |
| 656 | 51.3 | 13.9 | 2.3 |
| 1064 | 50.1 | 13.9 | 3.0 |
| 1550 | 51.6 | 15.0 | 3.7 |
| 2500 | 49.5 | 13.8 | 3.5 |

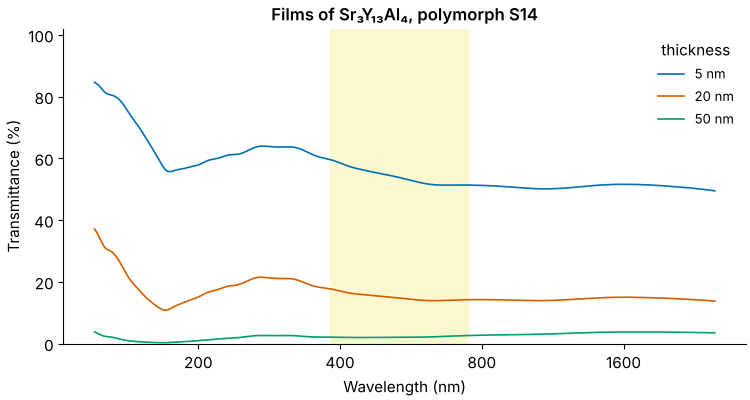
The transmittance of free-standing films of fine grains. Yellow marks the visible range.

#### Error bars

Each value was found again on each mesh alone. Its error bar is their standard deviation. The meshes are close to each other, and all have the same count along a₃, so that covers only part of the sampling's error, and not the smearing, the functional or the assumed damping.

|  | Value | 8×5×2 | 9×5×2 | 10×6×2 | ± |
| --- | --- | --- | --- | --- | --- |
| Plasma energy of the free electrons, as a root mean square (eV) | 1.32 | 1.34 | 1.28 | 1.34 | 0.03 |
| Least principal plasma energy (eV) | 0.85 | 0.83 | 0.81 | 0.91 | 0.05 |
| Greatest principal plasma energy (eV) | 1.75 | 1.81 | 1.68 | 1.76 | 0.06 |
| Reflectance at 193 nm (%) | 33.3 | 33.2 | 33.4 | 33.3 | 0.1 |
| Reflectance at 450 nm (%) | 50.8 | 50.8 | 50.7 | 50.9 | 0.1 |
| Reflectance at 589 nm (%) | 54.8 | 55.0 | 54.7 | 54.8 | 0.1 |
| Reflectance at 1550 nm (%) | 64.7 | 65.0 | 64.4 | 64.6 | 0.3 |

#### Limits

The filling is smeared by 0.2 eV, which lowers the plasma energy of a band not much wider than that. The error bars don't cover it.

Along an axis with only two k-points symmetry can cancel the velocity, so VASP's plasma energy along it is probably too low, and a value near zero isn't a result.

n, k, α, the loss function and the films use the plain mean of ε, which is rough wherever ε₁ has unlike signs along the axes.



Further known sources of error: the limited number of empty bands.

## Molecular dynamics of Sr3Y13Al4, polymorph S14

Classical molecular dynamics in a learned interatomic potential, by velocity Verlet with stochastic rescaling of the velocities and of the cell, which sample the constant-temperature, constant-pressure ensemble. It asks whether the structure survives heat, where it melts, and how its atoms move. The nuclei are classical, which overstates the heat capacity and the expansion of light or stiffly bound atoms near room temperature, and understates their motion. The potential has no explicit electrons. The runs last tens of picoseconds in small boxes, so surviving them shows that nothing happens quickly, and says nothing of slow decomposition.

### The box

Relaxed again in the learned potential, the cell has 20 atoms, with a = 3.729, b = 6.596 and c = 26.892 Å, α = 87.4°, β = 94.0° and γ = 106.4°. Its volume is 31.637 Å³ per atom, 1.8% less than in r²SCAN+rVV10. This is the smallest cell with its shortest edges, and all directions below refer to it.

| Atom | Element | x | y | z |
| --- | --- | --- | --- | --- |
| 1 | Al | 0.2615 | 0.6162 | 0.9069 |
| 2 | Al | 0.8507 | 0.6157 | 0.0856 |
| 3 | Al | 0.7069 | 0.1728 | 0.2411 |
| 4 | Al | 0.4048 | 0.0593 | 0.7502 |
| 5 | Sr | 0.6536 | 0.8587 | 0.4485 |
| 6 | Sr | 0.4257 | 0.3275 | 0.5239 |
| 7 | Sr | 0.1963 | 0.7978 | 0.5948 |
| 8 | Y | 0.5673 | 0.2296 | 0.9050 |
| 9 | Y | 0.8929 | 0.3986 | 0.3872 |
| 10 | Y | 0.9145 | 0.8500 | 0.9789 |
| 11 | Y | 0.1976 | 0.3817 | 0.0135 |
| 12 | Y | 0.2652 | 0.3712 | 0.1592 |
| 13 | Y | 0.5449 | 0.0022 | 0.0876 |
| 14 | Y | 0.0129 | 0.8295 | 0.1963 |
| 15 | Y | 0.1553 | 0.9863 | 0.3243 |
| 16 | Y | 0.4034 | 0.5240 | 0.2828 |
| 17 | Y | 0.9562 | 0.2450 | 0.6673 |
| 18 | Y | 0.7060 | 0.7006 | 0.7114 |
| 19 | Y | 0.0981 | 0.4005 | 0.7958 |
| 20 | Y | 0.8465 | 0.8599 | 0.8331 |

It was repeated 4×3×1 times, which gives 240 atoms and a box 14.3 Å wide at its narrowest. The time step was 3 fs, set by the lightest atom.

### Heating until it flows

Three independent runs began at 100 K and were heated at 20 K/ps at zero pressure, with the cell free to change size and shape. The first run's table has every element. Each row is a mean over 2 ps. An element's order is the projection of its 20 strongest Bragg amplitudes on those of the crystal at rest, Re Σ F(hkl) F₀(hkl)* / Σ |F₀(hkl)|². Vibration lowers it gently, and melting takes it to 0. Its move is the mean squared shift, in Å², of its atoms' mean positions since two rows before. The order counts as lost from where its mean over the atoms stays under 0.25, which sliding layers or turning groups can bring about too. The box flows from where every element's move stays over 1.5 Å².

| T (K) | Enthalpy (meV/atom) | V (Å³/atom) | Al order | Sr order | Y order | Mean order | Al move | Sr move | Y move |
| --- | --- | --- | --- | --- | --- | --- | --- | --- | --- |
| 120 | 0.0 | 31.691 | 0.98 | 0.98 | 0.98 | 0.98 | 0.00 | 0.00 | 0.00 |
| 160 | 11.3 | 31.847 | 0.97 | 0.97 | 0.98 | 0.98 | 0.02 | 0.00 | 0.00 |
| 199 | 21.8 | 31.864 | 0.97 | 0.96 | 0.97 | 0.97 | 0.03 | 0.00 | 0.01 |
| 239 | 34.4 | 31.833 | 0.96 | 0.95 | 0.97 | 0.96 | 0.01 | 0.01 | 0.00 |
| 279 | 41.5 | 31.907 | 0.96 | 0.95 | 0.96 | 0.96 | 0.00 | 0.00 | 0.00 |
| 319 | 49.4 | 32.056 | 0.96 | 0.95 | 0.96 | 0.96 | 0.00 | 0.01 | 0.00 |
| 358 | 63.4 | 32.018 | 0.95 | 0.94 | 0.95 | 0.95 | 0.01 | 0.01 | 0.00 |
| 398 | 75.7 | 32.140 | 0.94 | 0.94 | 0.95 | 0.95 | 0.01 | 0.00 | 0.00 |
| 438 | 82.0 | 32.129 | 0.94 | 0.93 | 0.95 | 0.94 | 0.02 | 0.01 | 0.01 |
| 478 | 97.0 | 32.092 | 0.94 | 0.91 | 0.93 | 0.93 | 0.00 | 0.01 | 0.00 |
| 518 | 103.4 | 32.105 | 0.94 | 0.92 | 0.93 | 0.93 | 0.01 | 0.01 | 0.01 |
| 557 | 110.1 | 32.330 | 0.93 | 0.92 | 0.93 | 0.93 | 0.01 | 0.01 | 0.00 |
| 597 | 124.5 | 32.198 | 0.93 | 0.93 | 0.93 | 0.93 | 0.02 | 0.01 | 0.01 |
| 637 | 128.7 | 32.374 | 0.93 | 0.92 | 0.93 | 0.93 | 0.01 | 0.01 | 0.01 |
| 677 | 151.3 | 32.352 | 0.91 | 0.90 | 0.91 | 0.91 | 0.01 | 0.02 | 0.00 |
| 716 | 160.1 | 32.549 | 0.90 | 0.91 | 0.91 | 0.91 | 0.01 | 0.01 | 0.00 |
| 756 | 176.9 | 32.585 | 0.90 | 0.86 | 0.90 | 0.89 | 0.01 | 0.04 | 0.01 |
| 796 | 178.7 | 32.696 | 0.90 | 0.84 | 0.88 | 0.88 | 0.02 | 0.05 | 0.02 |
| 836 | 190.3 | 32.828 | 0.90 | 0.82 | 0.88 | 0.88 | 0.01 | 0.04 | 0.01 |
| 876 | 194.8 | 32.616 | 0.89 | 0.89 | 0.89 | 0.89 | 0.02 | 0.05 | 0.02 |
| 915 | 221.4 | 32.647 | 0.89 | 0.85 | 0.88 | 0.88 | 0.02 | 0.04 | 0.02 |
| 955 | 228.4 | 32.918 | 0.88 | 0.84 | 0.88 | 0.87 | 0.01 | 0.04 | 0.01 |
| 995 | 235.7 | 32.794 | 0.88 | 0.83 | 0.86 | 0.86 | 0.01 | 0.03 | 0.01 |
| 1035 | 254.2 | 33.124 | 0.88 | 0.80 | 0.86 | 0.85 | 0.02 | 0.03 | 0.01 |
| 1074 | 272.6 | 33.271 | 0.86 | 0.77 | 0.84 | 0.83 | 0.02 | 0.06 | 0.03 |
| 1114 | 271.8 | 33.165 | 0.86 | 0.76 | 0.84 | 0.83 | 0.01 | 0.10 | 0.01 |
| 1154 | 283.5 | 33.236 | 0.85 | 0.79 | 0.82 | 0.82 | 0.02 | 0.05 | 0.01 |
| 1194 | 291.0 | 33.082 | 0.85 | 0.74 | 0.82 | 0.81 | 0.02 | 0.11 | 0.02 |
| 1234 | 300.8 | 33.517 | 0.84 | 0.73 | 0.82 | 0.81 | 0.02 | 0.04 | 0.02 |
| 1273 | 323.9 | 33.171 | 0.83 | 0.73 | 0.81 | 0.80 | 0.02 | 0.06 | 0.02 |
| 1313 | 319.1 | 33.018 | 0.84 | 0.79 | 0.82 | 0.82 | 0.02 | 0.06 | 0.01 |
| 1353 | 341.1 | 33.263 | 0.83 | 0.80 | 0.82 | 0.82 | 0.02 | 0.10 | 0.01 |
| 1393 | 354.2 | 33.441 | 0.82 | 0.70 | 0.79 | 0.78 | 0.03 | 0.20 | 0.02 |
| 1433 | 362.0 | 33.416 | 0.81 | 0.75 | 0.80 | 0.79 | 0.03 | 0.07 | 0.02 |
| 1472 | 364.4 | 33.839 | 0.79 | 0.68 | 0.76 | 0.76 | 0.02 | 0.18 | 0.02 |
| 1512 | 396.6 | 34.232 | 0.77 | 0.53 | 0.71 | 0.69 | 0.06 | 0.95 | 0.06 |
| 1552 | 429.6 | 34.376 | 0.74 | 0.47 | 0.68 | 0.66 | 0.05 | 2.58 | 0.06 |
| 1592 | 431.9 | 34.191 | 0.74 | 0.42 | 0.66 | 0.64 | 0.06 | 2.35 | 0.06 |
| 1631 | 441.6 | 34.073 | 0.71 | 0.48 | 0.67 | 0.65 | 0.06 | 1.23 | 0.07 |
| 1671 | 452.5 | 34.368 | 0.75 | 0.54 | 0.70 | 0.69 | 0.10 | 0.80 | 0.08 |
| 1711 | 461.9 | 33.997 | 0.70 | 0.56 | 0.69 | 0.67 | 0.54 | 0.83 | 0.10 |
| 1751 | 497.6 | 34.909 | 0.65 | 0.39 | 0.60 | 0.58 | 0.65 | 1.44 | 0.22 |
| 1791 | 545.4 | 35.002 | 0.54 | 0.27 | 0.45 | 0.44 | 1.32 | 4.79 | 0.70 |
| 1830 | 593.7 | 35.346 | 0.21 | 0.17 | 0.14 | 0.16 | 4.02 | 9.52 | 3.16 |
| 1870 | 602.2 | 35.457 | 0.05 | 0.09 | 0.02 | 0.04 | 8.86 | 9.91 | 7.08 |
| 1910 | 648.5 | 35.845 | 0.03 | 0.02 | -0.01 | 0.00 | 10.76 | 12.04 | 9.25 |
| 1950 | 644.4 | 35.634 | -0.02 | 0.03 | -0.03 | -0.02 | 10.88 | 11.66 | 10.60 |
| 1989 | 663.6 | 36.694 | 0.00 | 0.09 | -0.02 | 0.00 | 14.58 | 8.36 | 10.07 |

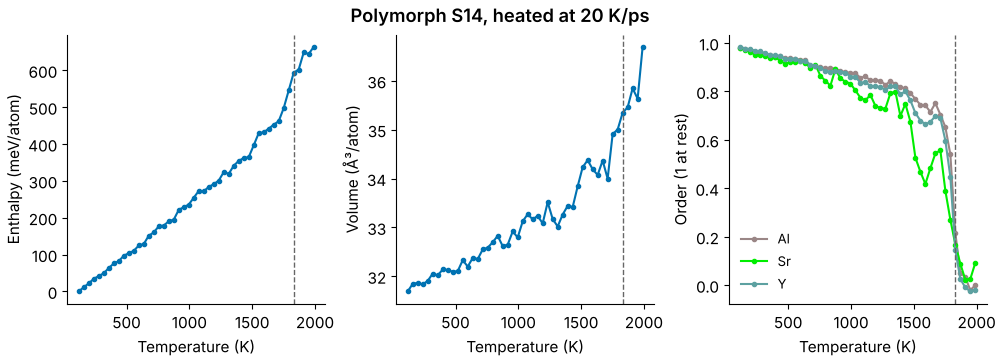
The enthalpy (from the first point), volume and each element's order as polymorph S14 is heated at 20 K/ps in the learned potential. The dashed line, at 1830 K, is where the order's mean over the atoms falls under 0.25 for good.

Heated at 20 K/ps, the crystal lost its order at about 1830 K and flowed from there. A perfect crystal with no surface superheats at this rate, so it would melt below where it flowed.

Another run, with the order's mean over the atoms, and the least move among the elements:

| T (K) | Enthalpy (meV/atom) | V (Å³/atom) | Mean order | Move |
| --- | --- | --- | --- | --- |
| 120 | 0.0 | 31.677 | 0.98 | 0.00 |
| 160 | 10.9 | 31.841 | 0.98 | 0.00 |
| 199 | 21.6 | 31.776 | 0.97 | 0.00 |
| 239 | 33.8 | 31.903 | 0.97 | 0.00 |
| 279 | 42.6 | 31.962 | 0.97 | 0.00 |
| 319 | 54.1 | 32.115 | 0.96 | 0.00 |
| 358 | 63.4 | 31.902 | 0.95 | 0.00 |
| 398 | 70.6 | 31.903 | 0.95 | 0.00 |
| 438 | 86.0 | 32.160 | 0.94 | 0.01 |
| 478 | 98.2 | 32.051 | 0.94 | 0.00 |
| 518 | 109.8 | 32.206 | 0.93 | 0.00 |
| 557 | 124.8 | 32.350 | 0.93 | 0.00 |
| 597 | 125.0 | 32.418 | 0.92 | 0.00 |
| 637 | 141.3 | 32.499 | 0.91 | 0.00 |
| 677 | 155.1 | 32.389 | 0.90 | 0.00 |
| 716 | 159.5 | 32.376 | 0.89 | 0.01 |
| 756 | 171.0 | 32.737 | 0.91 | 0.00 |
| 796 | 185.0 | 32.507 | 0.89 | 0.00 |
| 836 | 187.6 | 32.826 | 0.89 | 0.01 |
| 876 | 198.3 | 32.686 | 0.88 | 0.01 |
| 915 | 222.4 | 32.679 | 0.87 | 0.01 |
| 955 | 223.6 | 32.444 | 0.87 | 0.01 |
| 995 | 228.0 | 32.899 | 0.87 | 0.01 |
| 1035 | 248.3 | 32.799 | 0.85 | 0.02 |
| 1074 | 258.1 | 33.011 | 0.85 | 0.01 |
| 1114 | 260.6 | 33.092 | 0.84 | 0.01 |
| 1154 | 287.1 | 33.294 | 0.82 | 0.01 |
| 1194 | 303.8 | 33.242 | 0.82 | 0.01 |
| 1234 | 314.4 | 33.572 | 0.81 | 0.01 |
| 1273 | 323.8 | 33.069 | 0.82 | 0.01 |
| 1313 | 321.2 | 33.232 | 0.80 | 0.02 |
| 1353 | 361.0 | 33.634 | 0.74 | 0.04 |
| 1393 | 348.3 | 33.795 | 0.75 | 0.03 |
| 1433 | 368.5 | 33.606 | 0.74 | 0.03 |
| 1472 | 367.2 | 33.481 | 0.77 | 0.03 |
| 1512 | 376.2 | 33.643 | 0.75 | 0.04 |
| 1552 | 412.3 | 33.503 | 0.72 | 0.04 |
| 1592 | 420.5 | 34.410 | 0.68 | 0.04 |
| 1631 | 457.7 | 34.797 | 0.64 | 0.11 |
| 1671 | 471.0 | 34.740 | 0.61 | 0.10 |
| 1711 | 501.5 | 34.754 | 0.52 | 0.29 |
| 1751 | 560.6 | 35.836 | 0.33 | 1.43 |
| 1791 | 603.0 | 35.796 | 0.09 | 3.76 |
| 1830 | 620.6 | 35.572 | 0.05 | 7.23 |
| 1870 | 621.6 | 35.937 | 0.02 | 9.10 |
| 1910 | 653.4 | 36.171 | 0.01 | 8.74 |
| 1950 | 642.6 | 35.540 | 0.00 | 9.58 |

Another run, with the order's mean over the atoms, and the least move among the elements:

| T (K) | Enthalpy (meV/atom) | V (Å³/atom) | Mean order | Move |
| --- | --- | --- | --- | --- |
| 120 | 0.0 | 31.800 | 0.98 | 0.00 |
| 160 | 8.7 | 31.733 | 0.98 | 0.00 |
| 199 | 20.5 | 31.914 | 0.97 | 0.00 |
| 239 | 31.9 | 32.000 | 0.97 | 0.00 |
| 279 | 40.1 | 31.886 | 0.96 | 0.00 |
| 319 | 52.3 | 31.924 | 0.96 | 0.00 |
| 358 | 61.6 | 32.004 | 0.96 | 0.00 |
| 398 | 75.9 | 32.204 | 0.95 | 0.01 |
| 438 | 79.8 | 32.160 | 0.95 | 0.00 |
| 478 | 87.1 | 32.075 | 0.95 | 0.01 |
| 518 | 105.8 | 32.135 | 0.94 | 0.01 |
| 557 | 113.8 | 32.295 | 0.93 | 0.00 |
| 597 | 128.8 | 32.242 | 0.92 | 0.01 |
| 637 | 134.3 | 32.268 | 0.92 | 0.00 |
| 677 | 146.2 | 32.467 | 0.92 | 0.00 |
| 716 | 162.0 | 32.617 | 0.91 | 0.00 |
| 756 | 172.9 | 32.564 | 0.90 | 0.00 |
| 796 | 182.9 | 32.438 | 0.88 | 0.00 |
| 836 | 186.7 | 32.365 | 0.89 | 0.01 |
| 876 | 200.8 | 32.598 | 0.88 | 0.00 |
| 915 | 208.8 | 32.718 | 0.87 | 0.01 |
| 955 | 228.0 | 32.815 | 0.87 | 0.01 |
| 995 | 226.9 | 32.929 | 0.87 | 0.01 |
| 1035 | 236.1 | 32.913 | 0.86 | 0.01 |
| 1074 | 255.1 | 33.200 | 0.84 | 0.01 |
| 1114 | 273.9 | 33.095 | 0.81 | 0.02 |
| 1154 | 281.8 | 33.123 | 0.81 | 0.02 |
| 1194 | 292.9 | 33.110 | 0.83 | 0.02 |
| 1234 | 313.9 | 33.625 | 0.83 | 0.02 |
| 1273 | 326.5 | 33.502 | 0.81 | 0.02 |
| 1313 | 337.5 | 33.413 | 0.79 | 0.02 |
| 1353 | 354.6 | 33.465 | 0.77 | 0.03 |
| 1393 | 348.9 | 33.422 | 0.78 | 0.03 |
| 1433 | 371.1 | 33.743 | 0.77 | 0.04 |
| 1472 | 380.3 | 33.923 | 0.75 | 0.03 |
| 1512 | 399.3 | 34.340 | 0.75 | 0.04 |
| 1552 | 408.7 | 33.947 | 0.75 | 0.02 |
| 1592 | 416.4 | 33.718 | 0.75 | 0.03 |
| 1631 | 413.9 | 33.525 | 0.75 | 0.04 |
| 1671 | 438.7 | 34.023 | 0.71 | 0.04 |
| 1711 | 479.0 | 34.457 | 0.67 | 0.05 |
| 1751 | 450.5 | 33.805 | 0.72 | 0.06 |
| 1791 | 498.2 | 34.339 | 0.68 | 0.08 |
| 1830 | 528.6 | 35.085 | 0.60 | 0.13 |
| 1870 | 560.7 | 35.076 | 0.36 | 0.93 |
| 1910 | 600.0 | 34.981 | 0.08 | 4.41 |
| 1950 | 654.5 | 36.262 | 0.01 | 7.78 |
| 1989 | 656.9 | 35.600 | 0.02 | 9.48 |
| 2029 | 696.8 | 35.772 | 0.01 | 10.49 |
| 2069 | 694.1 | 35.965 | 0.01 | 12.14 |

Read in the same way, the runs give:

| Run | Order lost (K) | Flows (K) |
| --- | --- | --- |
| 1 | 1830 | 1830 |
| 2 | 1791 | 1791 |
| 3 | 1910 | 1910 |

Over 3 independent heating runs the order was lost at 1844 ± 35 K. That error is the runs' scatter, and leaves out the potential's own. It is the standard error of the mean, or half the step between rows if that is larger.

### The crystal beside its own melt

A second copy of the box was melted, and cooled to 1270 K. That melt and the crystal were each followed there for 8 ps at zero pressure. The enthalpy is from the crystal at rest. Errors are from five blocks, and are doubled, since blocks so short are correlated.

|  | Enthalpy (meV/atom) | V (Å³/atom) |
| --- | --- | --- |
| Crystal | 355.9 ± 15.7 | 33.269 ± 0.307 |
| Melt | 467.9 ± 7.4 | 34.393 ± 0.116 |

So the heat of melting at that temperature is 467.9 − 355.9 = 112 ± 17 meV per atom, and the volume changes by 34.393/33.269 − 1 = 3%. A melt that is thick at that temperature may not have had time to settle, which those errors leave out.

A surface takes away the barrier to melting, so such a melt was stacked on a slab of the crystal 54.4 Å thick, cut across the c axis where that leaves the least dipole. That gave 720 atoms, 84.2 Å long, with two interfaces of 293 Å². Copies settled for 4 ps at each temperature and then ran for 40 ps at zero pressure. Melting takes up heat and freezing gives it out, so the enthalpy shows which side grows. The table has it in meV per atom, from the mean of each run's first three values.

| Time (ps) | 1020 K | 1150 K | 1280 K | 1410 K | 1540 K | 1670 K |
| --- | --- | --- | --- | --- | --- | --- |
| 1 | 1.1 | -2.7 | 9.9 | 3.8 | 8.9 | -12.0 |
| 3 | 0.1 | -1.2 | -2.4 | -2.2 | -0.1 | 3.3 |
| 5 | -1.2 | 3.9 | -7.5 | -1.5 | -8.7 | 8.7 |
| 7 | -2.0 | 5.9 | -10.8 | 0.8 | 2.6 | 10.7 |
| 9 | -5.3 | 2.5 | -18.5 | 4.7 | 2.1 | 20.2 |
| 11 | -2.2 | 2.6 | -15.4 | -2.7 | 4.1 | 21.0 |
| 13 | -4.9 | 3.7 | -6.4 | -3.9 | -6.4 | 30.5 |
| 15 | 4.2 | -2.6 | -12.1 | -2.1 | 1.8 | 35.9 |
| 17 | -5.5 | -3.5 | -13.8 | 4.3 | 3.9 | 45.8 |
| 19 | -2.9 | -5.8 | -9.2 | -0.9 | 4.9 | 40.6 |
| 21 | -4.2 | -1.1 | 0.9 | 2.5 | 14.7 | 32.0 |
| 23 | 5.9 | 3.3 | -6.2 | -7.6 | 0.8 | 40.6 |
| 25 | -2.0 | 7.1 | -9.0 | 0.8 | 7.8 | 38.6 |
| 27 | 2.0 | -3.8 | 4.3 | 3.2 | 25.9 | 45.7 |
| 29 | -0.2 | -2.6 | -3.1 | -14.7 | 16.0 | 47.5 |
| 31 | 2.5 | -11.1 | -5.0 | -9.8 | 15.3 | 30.3 |
| 33 | 1.7 | -0.6 | -10.7 | -1.3 | 11.9 | 38.0 |
| 35 | -6.6 | 11.5 | -19.9 | -4.8 | 24.0 | 36.2 |
| 37 | -5.3 | 1.0 | -7.0 | -13.8 | 32.4 | 38.7 |
| 39 | -9.2 | -6.3 | -0.4 | -3.9 | 26.4 | 47.4 |

The mean of the last three values, over the heat of melting of 112 meV per atom, is the run's rise, which is about the share of the box that melted between those times. It misses what melted sooner, so it can be small in a hot run whose slab has gone. Its error is from the scatter between successive values, taken 1.6 times since they are correlated. The table also gives the share of each element's atoms in the slab that ended within 1.5 Å of where they began, and the share of the melt's atoms within 0.7 Å of the crystal's lattice, carried on beyond its faces, at the start and at the end. A run melts if its rise is over 6% and over twice its error. If instead no element kept 30% of its places, its slab counts as gone, by melting while it settled, provided that a colder run melted. Otherwise it has only left its places, as sliding would do too. It grows if half the melt ends on the lattice, or if the enthalpy fell by 6% and the share on the lattice rose by 10 points, since a cold melt also gives out heat by relaxing.

| T (K) | Rise (%) | Al kept (%) | Sr kept (%) | Y kept (%) | Melt on the lattice (%) | Verdict |
| --- | --- | --- | --- | --- | --- | --- |
| 1020 | -6 ± 4 | 100 | 67 | 99 | 2 to 2 | steady |
| 1150 | 2 ± 5 | 100 | 64 | 100 | 2 to 1 | steady |
| 1280 | -8 ± 6 | 50 | 44 | 50 | 1 to 3 | steady |
| 1410 | -7 ± 6 | 3 | 8 | 2 | 3 to 4 | left its places |
| 1540 | 25 ± 7 | 47 | 7 | 45 | 3 to 2 | melts |
| 1670 | 36 ± 6 | 0 | 0 | 1 | 3 to 1 | melts |

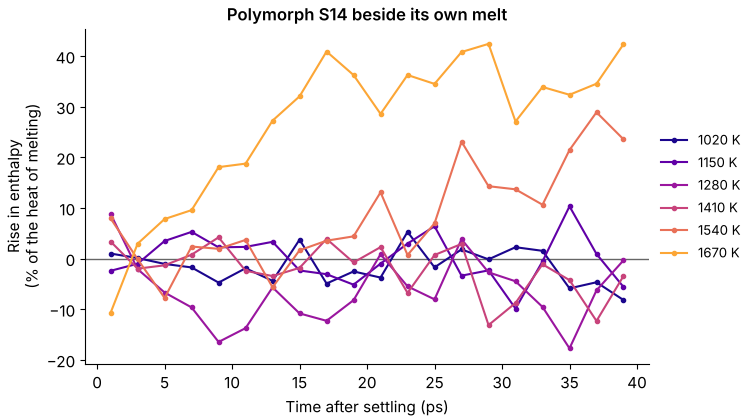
The enthalpy of a box of polymorph S14 and its melt against time, at 6 temperatures, from each run's start and as a share of the heat of melting. A rising line is melting, and a falling one is growth or a relaxing melt. A level line is a slab that neither melts nor grows, or one that has already gone.

Beside its own melt it melted from 1540 K, and at 1410 K did not clearly melt in 40 ps. It was never seen to grow, so the melting point may be well below 1540 K, and below runs in which the slab stood. A complex crystal grows far more slowly than it melts, and a slab this thin can melt a little below the bulk. This is melting to a liquid of the same composition, and a real sample may first split into other compounds, which takes longer than any of these runs.

### Runs at fixed temperatures

Independent runs began from the crystal at rest. Each settled for 10 ps and was measured for 20 ps at zero pressure, and then ran for 20 ps in its mean cell with a weak thermostat, so that the vibrations are undisturbed. The temperatures were chosen from the runs above. The enthalpy is measured from the crystal at rest, and errors are from five blocks.

| T set (K) | T found (K) | Enthalpy (meV/atom) | V (Å³/atom) | a (Å) | b (Å) | c (Å) | α (°) | β (°) | γ (°) |
| --- | --- | --- | --- | --- | --- | --- | --- | --- | --- |
| 300 | 298 | 78.0 ± 0.9 | 31.999 ± 0.011 | 3.739 ± 0.004 | 6.607 ± 0.004 | 27.086 ± 0.006 | 87.43 ± 0.04 | 94.05 ± 0.10 | 106.43 ± 0.04 |
| 550 | 554 | 146.7 ± 1.0 | 32.294 ± 0.028 | 3.746 ± 0.003 | 6.603 ± 0.010 | 27.320 ± 0.046 | 87.36 ± 0.12 | 93.92 ± 0.14 | 106.56 ± 0.07 |
| 800 | 801 | 214.7 ± 2.4 | 32.608 ± 0.032 | 3.763 ± 0.004 | 6.606 ± 0.012 | 27.475 ± 0.064 | 86.88 ± 0.13 | 94.20 ± 0.41 | 106.62 ± 0.17 |
| 1050 | 1033 | 280.4 ± 2.1 | 32.916 ± 0.047 | 3.778 ± 0.007 | 6.620 ± 0.023 | 27.521 ± 0.126 | 86.62 ± 0.30 | 94.41 ± 0.11 | 106.20 ± 0.08 |
| 1300 | 1294 | 359.2 ± 3.3 | 33.468 ± 0.087 | 3.804 ± 0.004 | 6.631 ± 0.021 | 27.820 ± 0.094 | 87.15 ± 0.23 | 94.21 ± 0.21 | 106.84 ± 0.15 |

A run that is still changing shows a drift. These are successive tenths of each measured stretch, as the enthalpy in meV per atom and V in Å³ per atom.

| Tenth | 300 K | 550 K | 800 K | 1050 K | 1300 K |
| --- | --- | --- | --- | --- | --- |
| 1 | 75.6, 31.996 | 148.5, 32.284 | 214.0, 32.589 | 287.7, 32.924 | 356.0, 33.274 |
| 2 | 75.2, 31.986 | 140.7, 32.289 | 217.6, 32.808 | 273.2, 33.065 | 359.4, 33.718 |
| 3 | 80.9, 32.124 | 147.4, 32.392 | 206.7, 32.647 | 267.0, 33.107 | 353.5, 33.625 |
| 4 | 75.8, 31.875 | 146.4, 32.305 | 209.7, 32.611 | 278.5, 32.993 | 357.5, 33.198 |
| 5 | 75.5, 31.977 | 147.4, 32.199 | 217.3, 32.533 | 288.2, 32.945 | 372.4, 33.298 |
| 6 | 78.2, 32.091 | 152.4, 32.311 | 209.8, 32.597 | 283.2, 32.852 | 363.3, 33.614 |
| 7 | 81.6, 32.011 | 148.4, 32.417 | 224.7, 32.866 | 284.6, 32.853 | 362.2, 33.806 |
| 8 | 78.6, 32.000 | 146.5, 32.312 | 220.9, 32.411 | 276.6, 32.778 | 368.4, 33.709 |
| 9 | 79.9, 32.019 | 145.5, 32.273 | 208.2, 32.423 | 279.8, 32.898 | 347.4, 33.242 |
| 10 | 79.0, 31.910 | 144.0, 32.158 | 217.7, 32.598 | 285.8, 32.742 | 351.7, 33.193 |

Straight lines were put through the runs at 300, 550, 800, 1050 and 1300 K. They take the two coldest runs, and further ones for as long as the framework stands, no element diffuses and the relaxed frame stays within 3 meV per atom of the coldest's (below). A line's slope is Σ (T − T̄) y / Σ (T − T̄)², where T is the temperature found and Σ (T − T̄)² = 610766 K². With y = ln V, the volume's expansion is 26.919/610766 = 44 ± 3 × 10⁻⁶/K. The same for a, b and c gives 17 ± 2, 4 ± 3 and 25 ± 3 × 10⁻⁶/K. With y the enthalpy in meV, the heat capacity is 172055/610766 = 0.2817 meV/K per atom, or 3.27 ± 0.04 k. The errors are from the blocks' errors, or from the points' scatter about the line where that is larger. These are means over that range with classical nuclei, and a classical harmonic crystal has exactly 3 k.

### Whether it survives

The last frame of each run was relaxed at 0 K, cell and all. A crystal that only vibrated returns to its starting energy, one that gathered defects ends above it, and an end below it is a lower structure or distortion that this box can hold. The framework counts as standing if the order's mean over the atoms is over 0.2 and some element's is over 0.3.

| T (K) | Al order | Sr order | Y order | Mean order | Relaxed energy (meV/atom) | Relaxed V (Å³/atom) | Atoms off their sites |
| --- | --- | --- | --- | --- | --- | --- | --- |
| 300 | 0.96 | 0.97 | 0.96 | 0.96 | -0.1 | 31.604 | 0 |
| 550 | 0.93 | 0.92 | 0.93 | 0.93 | 0.0 | 31.625 | 0 |
| 800 | 0.90 | 0.86 | 0.90 | 0.89 | 0.0 | 31.614 | 0 |
| 1050 | 0.87 | 0.84 | 0.85 | 0.85 | -0.1 | 31.611 | 0 |
| 1300 | 0.83 | 0.73 | 0.81 | 0.80 | 0.0 | 31.636 | 0 |

The framework stood for 50 ps at 300, 550, 800, 1050 and 1300 K. Relaxed at 0 K, the last frame from 300, 550, 800, 1050 and 1300 K returned to the starting structure. Most Sr atoms were at some time over 1 Å from their first site at 1300 K, though no D was resolved. Wide swings, groups that turn or tilt, and a few hops can each do that. No element's own diffusion was resolved while the framework stood.

### Thermal motion

The atoms' paths were followed over the last 40 ps of each run.

The mean squared displacement of Al, in Å²:

| Time (ps) | 300 K | 550 K | 800 K | 1050 K | 1300 K |
| --- | --- | --- | --- | --- | --- |
| 0.05 | 0.051 | 0.094 | 0.139 | 0.179 | 0.227 |
| 0.10 | 0.072 | 0.141 | 0.214 | 0.286 | 0.379 |
| 0.15 | 0.067 | 0.131 | 0.198 | 0.273 | 0.366 |
| 0.26 | 0.113 | 0.222 | 0.335 | 0.456 | 0.598 |
| 0.46 | 0.098 | 0.192 | 0.280 | 0.400 | 0.548 |
| 0.77 | 0.104 | 0.193 | 0.267 | 0.383 | 0.509 |
| 1.33 | 0.095 | 0.176 | 0.267 | 0.371 | 0.524 |
| 2.29 | 0.105 | 0.197 | 0.274 | 0.381 | 0.522 |
| 3.98 | 0.104 | 0.197 | 0.286 | 0.383 | 0.515 |
| 6.02 | 0.102 | 0.189 | 0.279 | 0.380 | 0.516 |
| 8.01 | 0.105 | 0.195 | 0.283 | 0.405 | 0.518 |
| 10.00 | 0.108 | 0.200 | 0.282 | 0.372 | 0.522 |
| 11.98 | 0.114 | 0.193 | 0.270 | 0.384 | 0.509 |
| 13.97 | 0.114 | 0.179 | 0.272 | 0.385 | 0.507 |
| 16.01 | 0.100 | 0.216 | 0.289 | 0.362 | 0.479 |

The mean squared displacement of Sr, in Å²:

| Time (ps) | 300 K | 550 K | 800 K | 1050 K | 1300 K |
| --- | --- | --- | --- | --- | --- |
| 0.05 | 0.021 | 0.040 | 0.057 | 0.075 | 0.090 |
| 0.10 | 0.072 | 0.136 | 0.194 | 0.254 | 0.306 |
| 0.15 | 0.122 | 0.236 | 0.339 | 0.447 | 0.547 |
| 0.26 | 0.167 | 0.338 | 0.494 | 0.661 | 0.849 |
| 0.46 | 0.189 | 0.395 | 0.597 | 0.815 | 1.119 |
| 0.77 | 0.176 | 0.373 | 0.601 | 0.810 | 1.175 |
| 1.33 | 0.165 | 0.329 | 0.562 | 0.766 | 1.020 |
| 2.29 | 0.125 | 0.286 | 0.455 | 0.772 | 1.128 |
| 3.98 | 0.152 | 0.335 | 0.532 | 0.915 | 1.152 |
| 6.02 | 0.136 | 0.326 | 0.541 | 0.973 | 1.300 |
| 8.01 | 0.152 | 0.354 | 0.538 | 1.112 | 1.386 |
| 10.00 | 0.161 | 0.314 | 0.524 | 1.215 | 1.564 |
| 11.98 | 0.158 | 0.322 | 0.598 | 1.175 | 1.671 |
| 13.97 | 0.170 | 0.321 | 0.508 | 1.322 | 1.879 |
| 16.01 | 0.163 | 0.334 | 0.480 | 1.379 | 1.776 |

The mean squared displacement of Y, in Å²:

| Time (ps) | 300 K | 550 K | 800 K | 1050 K | 1300 K |
| --- | --- | --- | --- | --- | --- |
| 0.05 | 0.020 | 0.037 | 0.054 | 0.069 | 0.087 |
| 0.10 | 0.059 | 0.112 | 0.162 | 0.211 | 0.268 |
| 0.15 | 0.086 | 0.166 | 0.241 | 0.321 | 0.414 |
| 0.26 | 0.080 | 0.163 | 0.243 | 0.342 | 0.464 |
| 0.46 | 0.072 | 0.149 | 0.216 | 0.314 | 0.431 |
| 0.77 | 0.072 | 0.144 | 0.203 | 0.298 | 0.402 |
| 1.33 | 0.068 | 0.133 | 0.199 | 0.283 | 0.404 |
| 2.29 | 0.072 | 0.146 | 0.204 | 0.297 | 0.409 |
| 3.98 | 0.071 | 0.149 | 0.211 | 0.292 | 0.404 |
| 6.02 | 0.069 | 0.142 | 0.210 | 0.300 | 0.409 |
| 8.01 | 0.074 | 0.146 | 0.211 | 0.301 | 0.412 |
| 10.00 | 0.075 | 0.145 | 0.208 | 0.286 | 0.411 |
| 11.98 | 0.073 | 0.142 | 0.213 | 0.294 | 0.412 |
| 13.97 | 0.074 | 0.134 | 0.203 | 0.299 | 0.409 |
| 16.01 | 0.071 | 0.148 | 0.208 | 0.288 | 0.398 |

U is the variance of an atom's position along one direction, for the atoms that kept to one site, with their mean position over each picosecond within 1 Å of it, and B = 8π²U is the thermal factor that diffraction would measure. Their errors are from the scatter among copies of one site, and from how far the run was off its temperature, and are doubled, since the copies don't move independently. The counts and the furthest move compare an atom's mean position in the last picosecond with that in the first, so they leave out vibration and fast turning. D is a sixth of the slope of the mean squared displacement, between a tenth and four tenths of the run. It is resolved if it's over three times its error, from resampling the atoms, and ten atoms went beyond 2 Å, or if it's over twice its error and five went beyond 6 Å. The element then diffuses if two went beyond 6 Å, and otherwise D is an upper limit. Short of that, it changes place if any atom went beyond 2 Å, and strays if over a quarter of its atoms didn't keep to one site. Otherwise it vibrates, off its site if half its atoms ended over 0.5 Å from any.

| T (K) | Element | Atoms | Kept one site | Median from a site (Å) | U (Å²) | B (Å²) | Over 2 Å | Over 6 Å | Furthest (Å) | D (cm²/s) | Verdict |
| --- | --- | --- | --- | --- | --- | --- | --- | --- | --- | --- | --- |
| 300 | Al | 48 | 48 | 0.03 | 0.0176 ± 0.0003 | 1.39 ± 0.03 | 0 | 0 | 0.3 | not resolved | vibrates |
| 300 | Sr | 36 | 36 | 0.05 | 0.0258 ± 0.0006 | 2.04 ± 0.05 | 0 | 0 | 0.3 | not resolved | vibrates |
| 300 | Y | 156 | 156 | 0.03 | 0.0119 ± 0.0002 | 0.94 ± 0.01 | 0 | 0 | 0.2 | not resolved | vibrates |
| 550 | Al | 48 | 48 | 0.10 | 0.0320 ± 0.0006 | 2.53 ± 0.05 | 0 | 0 | 0.4 | not resolved | vibrates |
| 550 | Sr | 36 | 36 | 0.16 | 0.0544 ± 0.0015 | 4.29 ± 0.12 | 0 | 0 | 0.6 | not resolved | vibrates |
| 550 | Y | 156 | 156 | 0.08 | 0.0237 ± 0.0004 | 1.87 ± 0.03 | 0 | 0 | 0.2 | not resolved | vibrates |
| 800 | Al | 48 | 48 | 0.08 | 0.0462 ± 0.0006 | 3.65 ± 0.05 | 0 | 0 | 0.3 | not resolved | vibrates |
| 800 | Sr | 36 | 36 | 0.12 | 0.0886 ± 0.0026 | 7.00 ± 0.21 | 0 | 0 | 0.6 | not resolved | vibrates |
| 800 | Y | 156 | 156 | 0.07 | 0.0348 ± 0.0003 | 2.75 ± 0.02 | 0 | 0 | 0.5 | not resolved | vibrates |
| 1050 | Al | 48 | 48 | 0.09 | 0.0640 ± 0.0024 | 5.06 ± 0.19 | 0 | 0 | 0.4 | not resolved | vibrates |
| 1050 | Sr | 36 | 25 | 0.16 | 0.1058 ± 0.0045 | 8.35 ± 0.36 | 4 | 0 | 4.4 | not resolved | changes place |
| 1050 | Y | 156 | 156 | 0.09 | 0.0492 ± 0.0017 | 3.89 ± 0.13 | 0 | 0 | 0.4 | not resolved | vibrates |
| 1300 | Al | 48 | 48 | 0.16 | 0.0856 ± 0.0016 | 6.76 ± 0.13 | 0 | 0 | 0.6 | not resolved | vibrates |
| 1300 | Sr | 36 | 17 | 0.38 | 0.1505 ± 0.0049 | 11.88 ± 0.39 | 4 | 0 | 3.9 | not resolved | changes place |
| 1300 | Y | 156 | 156 | 0.15 | 0.0674 ± 0.0010 | 5.32 ± 0.08 | 0 | 0 | 0.5 | not resolved | vibrates |

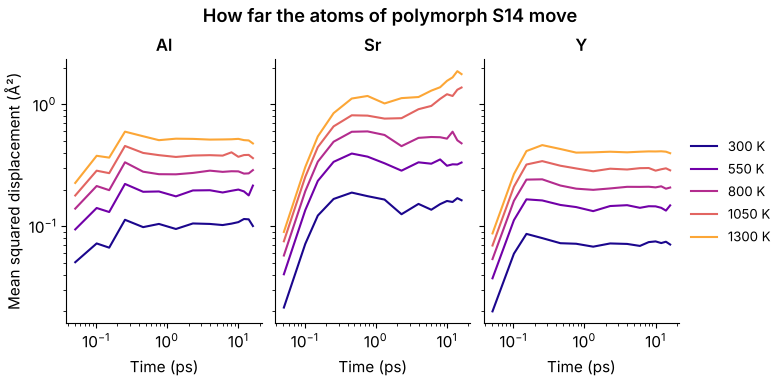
Each element's mean squared displacement against time in polymorph S14, with no defects put in. A level line is bounded motion, such as vibration or a group's turning, and one that keeps rising is hopping, diffusion or the sliding of layers or chains.

### Radial distributions

g(r) is the density of one element's atoms at a distance r from another's, over their mean density. It was gathered in the mean cell in steps of 0.05 Å, and is printed in steps of 0.1 Å from the first that isn't empty.

At 300 K:

| r (Å) | Al–Al | Al–Sr | Al–Y | Sr–Sr | Sr–Y | Y–Y |
| --- | --- | --- | --- | --- | --- | --- |
| 2.75 | 0 | 0 | 0.01 | 0 | 0 | 0 |
| 2.85 | 0.04 | 0 | 0.34 | 0 | 0 | 0 |
| 2.95 | 0.12 | 0 | 3.27 | 0 | 0 | 0 |
| 3.05 | 0.31 | 0 | 8.81 | 0 | 0 | 0 |
| 3.15 | 0.64 | 0 | 10.34 | 0 | 0 | 0.02 |
| 3.25 | 0.61 | 0 | 6.07 | 0 | 0 | 0.24 |
| 3.35 | 0.86 | 0 | 2.20 | 0.02 | 0.02 | 1.43 |
| 3.45 | 1.38 | 0 | 0.60 | 0.58 | 0.14 | 3.88 |
| 3.55 | 1.94 | 0 | 0.22 | 3.21 | 0.47 | 6.33 |
| 3.65 | 2.65 | 0 | 0.18 | 7.50 | 1.03 | 6.59 |
| 3.75 | 3.32 | 0 | 0.27 | 11.74 | 1.78 | 4.56 |
| 3.85 | 2.80 | 0 | 0.35 | 12.47 | 2.02 | 2.22 |
| 3.95 | 1.53 | 0.01 | 0.43 | 10.27 | 1.90 | 0.92 |
| 4.05 | 0.91 | 0 | 0.58 | 8.45 | 1.41 | 0.46 |
| 4.15 | 0.52 | 0.05 | 0.72 | 7.38 | 1.01 | 0.28 |
| 4.25 | 0.42 | 0.12 | 0.85 | 5.86 | 0.70 | 0.25 |
| 4.35 | 0.29 | 0.23 | 0.80 | 4.08 | 0.48 | 0.24 |
| 4.45 | 0.13 | 0.36 | 0.54 | 3.09 | 0.34 | 0.23 |
| 4.55 | 0.04 | 0.44 | 0.34 | 2.23 | 0.18 | 0.20 |
| 4.65 | 0.08 | 0.43 | 0.31 | 1.03 | 0.13 | 0.15 |
| 4.75 | 0.33 | 0.26 | 0.43 | 0.43 | 0.10 | 0.15 |
| 4.85 | 1.03 | 0.13 | 0.54 | 0.55 | 0.12 | 0.30 |
| 4.95 | 1.55 | 0.03 | 0.69 | 0.71 | 0.18 | 0.69 |
| 5.05 | 2.16 | 0.01 | 0.79 | 1.34 | 0.20 | 1.16 |
| 5.15 | 2.24 | 0 | 0.93 | 1.84 | 0.28 | 1.33 |
| 5.25 | 1.36 | 0 | 0.96 | 2.06 | 0.35 | 1.14 |
| 5.35 | 0.79 | 0 | 0.92 | 2.49 | 0.36 | 0.78 |
| 5.45 | 0.29 | 0.02 | 1.28 | 2.19 | 0.36 | 0.53 |
| 5.55 | 0.26 | 0.11 | 1.82 | 1.77 | 0.35 | 0.41 |
| 5.65 | 0.70 | 0.32 | 2.12 | 1.20 | 0.31 | 0.53 |
| 5.75 | 1.40 | 0.63 | 1.92 | 0.86 | 0.26 | 0.80 |
| 5.85 | 1.88 | 0.89 | 1.63 | 0.47 | 0.25 | 1.06 |
| 5.95 | 1.95 | 0.87 | 1.69 | 0.23 | 0.25 | 1.09 |

At 550 K:

| r (Å) | Al–Al | Al–Sr | Al–Y | Sr–Sr | Sr–Y | Y–Y |
| --- | --- | --- | --- | --- | --- | --- |
| 2.65 | 0.02 | 0 | 0.01 | 0 | 0 | 0 |
| 2.75 | 0.04 | 0 | 0.16 | 0 | 0 | 0 |
| 2.85 | 0.19 | 0 | 1.08 | 0 | 0 | 0 |
| 2.95 | 0.42 | 0 | 4.16 | 0 | 0 | 0 |
| 3.05 | 0.52 | 0 | 7.43 | 0 | 0 | 0.02 |
| 3.15 | 0.71 | 0 | 7.99 | 0.02 | 0 | 0.16 |
| 3.25 | 0.86 | 0 | 5.83 | 0.04 | 0.02 | 0.75 |
| 3.35 | 1.19 | 0 | 3.06 | 0.33 | 0.13 | 2.05 |
| 3.45 | 1.47 | 0 | 1.50 | 1.58 | 0.28 | 3.96 |
| 3.55 | 1.65 | 0 | 0.67 | 3.93 | 0.64 | 5.28 |
| 3.65 | 2.04 | 0 | 0.38 | 7.98 | 1.15 | 5.27 |
| 3.75 | 2.24 | 0.01 | 0.32 | 9.43 | 1.45 | 4.22 |
| 3.85 | 2.26 | 0.01 | 0.35 | 10.82 | 1.65 | 2.60 |
| 3.95 | 1.85 | 0.02 | 0.45 | 9.01 | 1.58 | 1.47 |
| 4.05 | 1.17 | 0.06 | 0.54 | 8.60 | 1.35 | 0.80 |
| 4.15 | 0.73 | 0.06 | 0.66 | 7.02 | 1.06 | 0.44 |
| 4.25 | 0.54 | 0.10 | 0.66 | 4.99 | 0.73 | 0.29 |
| 4.35 | 0.42 | 0.20 | 0.65 | 4.09 | 0.57 | 0.25 |
| 4.45 | 0.25 | 0.36 | 0.60 | 3.48 | 0.34 | 0.21 |
| 4.55 | 0.19 | 0.33 | 0.50 | 2.49 | 0.27 | 0.21 |
| 4.65 | 0.31 | 0.29 | 0.40 | 2.02 | 0.24 | 0.20 |
| 4.75 | 0.55 | 0.25 | 0.49 | 1.74 | 0.20 | 0.27 |
| 4.85 | 0.90 | 0.15 | 0.56 | 1.64 | 0.19 | 0.47 |
| 4.95 | 1.26 | 0.12 | 0.62 | 1.20 | 0.21 | 0.71 |
| 5.05 | 1.68 | 0.05 | 0.76 | 1.51 | 0.25 | 0.94 |
| 5.15 | 1.76 | 0.03 | 0.85 | 1.57 | 0.26 | 1.07 |
| 5.25 | 1.47 | 0.03 | 0.94 | 1.66 | 0.28 | 1.03 |
| 5.35 | 1.03 | 0.02 | 1.16 | 1.70 | 0.34 | 0.80 |
| 5.45 | 0.66 | 0.11 | 1.41 | 1.45 | 0.32 | 0.67 |
| 5.55 | 0.71 | 0.20 | 1.70 | 1.39 | 0.30 | 0.58 |
| 5.65 | 0.90 | 0.42 | 1.86 | 1.11 | 0.28 | 0.62 |
| 5.75 | 1.10 | 0.51 | 1.92 | 1.09 | 0.29 | 0.79 |
| 5.85 | 1.50 | 0.65 | 1.87 | 0.96 | 0.30 | 0.92 |
| 5.95 | 1.76 | 0.68 | 1.80 | 0.96 | 0.30 | 1.09 |

At 800 K:

| r (Å) | Al–Al | Al–Sr | Al–Y | Sr–Sr | Sr–Y | Y–Y |
| --- | --- | --- | --- | --- | --- | --- |
| 2.55 | 0.03 | 0 | 0 | 0 | 0 | 0 |
| 2.65 | 0.11 | 0 | 0.04 | 0 | 0 | 0 |
| 2.75 | 0.22 | 0 | 0.40 | 0 | 0 | 0 |
| 2.85 | 0.30 | 0 | 1.69 | 0 | 0 | 0 |
| 2.95 | 0.58 | 0 | 4.27 | 0 | 0 | 0.01 |
| 3.05 | 0.64 | 0 | 6.47 | 0 | 0 | 0.08 |
| 3.15 | 0.81 | 0 | 7.03 | 0.02 | 0.01 | 0.38 |
| 3.25 | 0.89 | 0 | 5.23 | 0.30 | 0.06 | 1.15 |
| 3.35 | 1.21 | 0 | 3.43 | 0.79 | 0.18 | 2.35 |
| 3.45 | 1.44 | 0 | 2.09 | 2.08 | 0.40 | 3.81 |
| 3.55 | 1.45 | 0 | 1.05 | 3.90 | 0.69 | 4.66 |
| 3.65 | 1.62 | 0 | 0.64 | 7.45 | 1.10 | 4.60 |
| 3.75 | 1.77 | 0.02 | 0.44 | 8.85 | 1.39 | 3.71 |
| 3.85 | 1.94 | 0.02 | 0.41 | 8.95 | 1.45 | 2.73 |
| 3.95 | 1.64 | 0.03 | 0.49 | 9.14 | 1.46 | 1.70 |
| 4.05 | 1.27 | 0.04 | 0.51 | 8.11 | 1.15 | 1.05 |
| 4.15 | 1.02 | 0.07 | 0.59 | 6.64 | 1.00 | 0.67 |
| 4.25 | 0.63 | 0.14 | 0.59 | 5.32 | 0.74 | 0.43 |
| 4.35 | 0.52 | 0.19 | 0.64 | 4.10 | 0.59 | 0.29 |
| 4.45 | 0.42 | 0.22 | 0.57 | 3.85 | 0.43 | 0.25 |
| 4.55 | 0.40 | 0.25 | 0.53 | 3.03 | 0.35 | 0.23 |
| 4.65 | 0.57 | 0.28 | 0.48 | 2.69 | 0.30 | 0.23 |
| 4.75 | 0.62 | 0.24 | 0.49 | 2.10 | 0.26 | 0.34 |
| 4.85 | 0.83 | 0.17 | 0.53 | 1.93 | 0.23 | 0.47 |
| 4.95 | 1.12 | 0.15 | 0.62 | 1.69 | 0.24 | 0.66 |
| 5.05 | 1.54 | 0.11 | 0.78 | 1.45 | 0.24 | 0.86 |
| 5.15 | 1.51 | 0.06 | 0.83 | 1.54 | 0.29 | 0.96 |
| 5.25 | 1.21 | 0.05 | 1.04 | 1.25 | 0.30 | 0.89 |
| 5.35 | 1.31 | 0.09 | 1.22 | 1.35 | 0.30 | 0.84 |
| 5.45 | 0.91 | 0.14 | 1.39 | 1.27 | 0.30 | 0.77 |
| 5.55 | 0.77 | 0.22 | 1.61 | 1.19 | 0.27 | 0.69 |
| 5.65 | 1.00 | 0.29 | 1.78 | 1.26 | 0.31 | 0.73 |
| 5.75 | 1.09 | 0.47 | 1.88 | 1.10 | 0.27 | 0.83 |
| 5.85 | 1.52 | 0.59 | 1.87 | 1.16 | 0.31 | 0.93 |
| 5.95 | 1.65 | 0.66 | 1.85 | 1.15 | 0.37 | 1.07 |

At 1050 K:

| r (Å) | Al–Al | Al–Sr | Al–Y | Sr–Sr | Sr–Y | Y–Y |
| --- | --- | --- | --- | --- | --- | --- |
| 2.55 | 0.02 | 0 | 0.01 | 0 | 0 | 0 |
| 2.65 | 0.14 | 0 | 0.09 | 0 | 0 | 0 |
| 2.75 | 0.20 | 0 | 0.63 | 0 | 0 | 0 |
| 2.85 | 0.37 | 0 | 2.07 | 0 | 0 | 0 |
| 2.95 | 0.70 | 0 | 4.32 | 0.02 | 0 | 0.04 |
| 3.05 | 0.76 | 0 | 6.04 | 0.02 | 0 | 0.18 |
| 3.15 | 0.86 | 0 | 6.05 | 0.08 | 0.03 | 0.58 |
| 3.25 | 0.82 | 0 | 5.00 | 0.54 | 0.09 | 1.30 |
| 3.35 | 1.18 | 0 | 3.41 | 1.04 | 0.26 | 2.44 |
| 3.45 | 1.27 | 0.01 | 2.29 | 2.47 | 0.50 | 3.70 |
| 3.55 | 1.41 | 0.01 | 1.34 | 4.25 | 0.81 | 4.20 |
| 3.65 | 1.60 | 0.01 | 0.89 | 6.65 | 1.03 | 4.09 |
| 3.75 | 1.54 | 0.01 | 0.66 | 7.96 | 1.19 | 3.50 |
| 3.85 | 1.76 | 0.03 | 0.51 | 8.73 | 1.30 | 2.73 |
| 3.95 | 1.56 | 0.05 | 0.50 | 9.05 | 1.23 | 1.83 |
| 4.05 | 1.30 | 0.09 | 0.52 | 7.51 | 1.14 | 1.26 |
| 4.15 | 1.00 | 0.12 | 0.52 | 6.81 | 0.94 | 0.82 |
| 4.25 | 0.86 | 0.14 | 0.54 | 5.44 | 0.88 | 0.55 |
| 4.35 | 0.65 | 0.13 | 0.56 | 4.37 | 0.60 | 0.40 |
| 4.45 | 0.57 | 0.16 | 0.54 | 3.91 | 0.50 | 0.32 |
| 4.55 | 0.52 | 0.18 | 0.55 | 3.13 | 0.38 | 0.28 |
| 4.65 | 0.56 | 0.18 | 0.50 | 2.82 | 0.34 | 0.31 |
| 4.75 | 0.75 | 0.23 | 0.59 | 2.11 | 0.28 | 0.38 |
| 4.85 | 1.03 | 0.18 | 0.59 | 1.90 | 0.26 | 0.50 |
| 4.95 | 1.00 | 0.21 | 0.64 | 1.79 | 0.29 | 0.63 |
| 5.05 | 1.32 | 0.12 | 0.74 | 1.61 | 0.25 | 0.74 |
| 5.15 | 1.34 | 0.10 | 0.90 | 1.43 | 0.27 | 0.85 |
| 5.25 | 1.33 | 0.12 | 1.01 | 1.46 | 0.27 | 0.85 |
| 5.35 | 1.10 | 0.12 | 1.17 | 1.52 | 0.31 | 0.82 |
| 5.45 | 1.05 | 0.14 | 1.36 | 1.35 | 0.30 | 0.80 |
| 5.55 | 0.98 | 0.23 | 1.58 | 1.15 | 0.30 | 0.78 |
| 5.65 | 0.94 | 0.41 | 1.68 | 1.12 | 0.30 | 0.76 |
| 5.75 | 1.11 | 0.45 | 1.81 | 1.14 | 0.30 | 0.88 |
| 5.85 | 1.38 | 0.48 | 1.81 | 1.30 | 0.33 | 0.97 |
| 5.95 | 1.81 | 0.61 | 1.84 | 1.30 | 0.39 | 1.11 |

At 1300 K:

| r (Å) | Al–Al | Al–Sr | Al–Y | Sr–Sr | Sr–Y | Y–Y |
| --- | --- | --- | --- | --- | --- | --- |
| 2.45 | 0.04 | 0 | 0 | 0 | 0 | 0 |
| 2.55 | 0.05 | 0 | 0.02 | 0 | 0 | 0 |
| 2.65 | 0.21 | 0 | 0.26 | 0 | 0 | 0 |
| 2.75 | 0.45 | 0 | 1.02 | 0 | 0 | 0 |
| 2.85 | 0.47 | 0 | 2.49 | 0 | 0 | 0.02 |
| 2.95 | 0.59 | 0 | 4.17 | 0 | 0 | 0.08 |
| 3.05 | 0.78 | 0 | 5.43 | 0.02 | 0.01 | 0.30 |
| 3.15 | 0.76 | 0 | 5.43 | 0.32 | 0.05 | 0.84 |
| 3.25 | 0.99 | 0 | 4.65 | 0.42 | 0.10 | 1.54 |
| 3.35 | 1.07 | 0 | 3.39 | 1.46 | 0.26 | 2.48 |
| 3.45 | 1.13 | 0 | 2.42 | 2.70 | 0.51 | 3.30 |
| 3.55 | 1.26 | 0.02 | 1.62 | 4.22 | 0.74 | 3.78 |
| 3.65 | 1.45 | 0.02 | 1.17 | 5.36 | 0.99 | 3.75 |
| 3.75 | 1.59 | 0.02 | 0.86 | 7.28 | 1.09 | 3.23 |
| 3.85 | 1.39 | 0.04 | 0.66 | 8.19 | 1.14 | 2.69 |
| 3.95 | 1.38 | 0.04 | 0.55 | 8.09 | 1.21 | 1.99 |
| 4.05 | 1.22 | 0.10 | 0.56 | 7.44 | 1.03 | 1.43 |
| 4.15 | 1.26 | 0.10 | 0.53 | 6.81 | 0.92 | 1.02 |
| 4.25 | 0.91 | 0.14 | 0.50 | 5.80 | 0.79 | 0.72 |
| 4.35 | 0.80 | 0.12 | 0.53 | 4.63 | 0.65 | 0.52 |
| 4.45 | 0.58 | 0.15 | 0.53 | 4.16 | 0.53 | 0.43 |
| 4.55 | 0.68 | 0.18 | 0.50 | 3.34 | 0.45 | 0.37 |
| 4.65 | 0.76 | 0.18 | 0.54 | 2.68 | 0.39 | 0.38 |
| 4.75 | 0.72 | 0.18 | 0.59 | 2.72 | 0.29 | 0.43 |
| 4.85 | 0.98 | 0.19 | 0.64 | 2.20 | 0.31 | 0.52 |
| 4.95 | 1.04 | 0.16 | 0.69 | 2.06 | 0.29 | 0.59 |
| 5.05 | 1.07 | 0.14 | 0.74 | 1.66 | 0.26 | 0.70 |
| 5.15 | 1.40 | 0.13 | 0.91 | 1.50 | 0.29 | 0.78 |
| 5.25 | 1.15 | 0.14 | 1.05 | 1.37 | 0.29 | 0.79 |
| 5.35 | 1.26 | 0.16 | 1.20 | 1.39 | 0.25 | 0.80 |
| 5.45 | 1.08 | 0.13 | 1.35 | 1.39 | 0.29 | 0.79 |
| 5.55 | 1.04 | 0.23 | 1.57 | 1.41 | 0.30 | 0.77 |
| 5.65 | 1.10 | 0.28 | 1.61 | 1.19 | 0.31 | 0.86 |
| 5.75 | 1.15 | 0.40 | 1.72 | 1.38 | 0.34 | 0.92 |
| 5.85 | 1.61 | 0.47 | 1.77 | 1.45 | 0.36 | 1.03 |
| 5.95 | 1.66 | 0.56 | 1.80 | 1.46 | 0.43 | 1.15 |

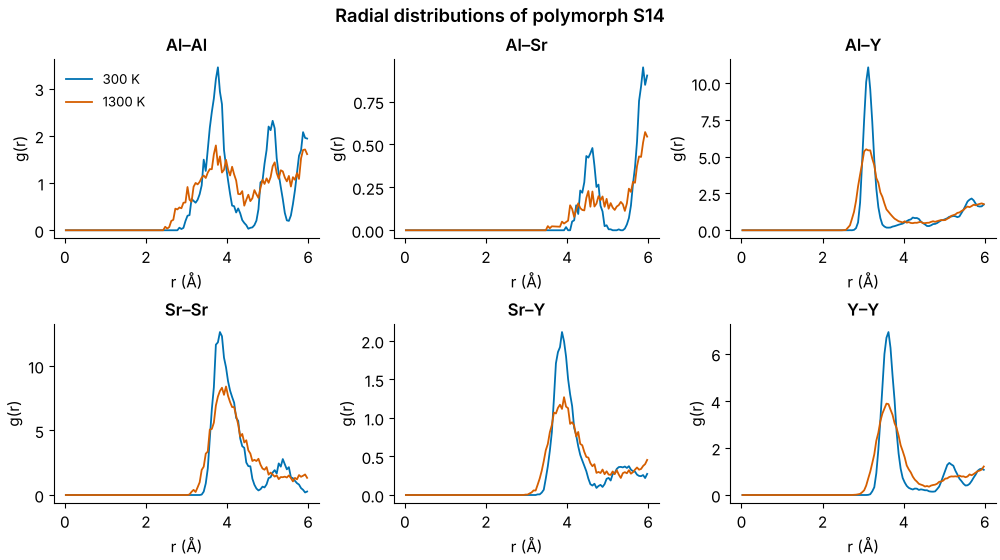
The radial distribution of each pair of elements in polymorph S14, at 300 and 1300 K.

The number of neighbours is the integral of 4πr²ρ g(r) out to the minimum after the first peak, on the finer steps. A peak under 0.8 doesn't count, and a pair is left out unless g(r), smoothed, then falls to under 1 and under 0.6 of the peak within the range gathered.

| T (K) | Pair | Peak (Å) | Height | Minimum (Å) | Of the second round the first | Of the first round the second |
| --- | --- | --- | --- | --- | --- | --- |
| 300 | Al–Al | 3.78 | 3.4 | 4.60 | 2.01 | 2.01 |
| 550 | Al–Al | 3.73 | 2.4 | 4.55 | 1.99 | 1.99 |
| 800 | Al–Al | 3.83 | 1.9 | 4.55 | 1.96 | 1.96 |
| 1050 | Al–Al | 3.88 | 1.8 | 4.55 | 1.97 | 1.97 |
| 1300 | Al–Al | 3.73 | 1.8 | 4.50 | 1.88 | 1.88 |
| 300 | Al–Y | 3.12 | 11.1 | 3.65 | 8.06 | 2.48 |
| 550 | Al–Y | 3.12 | 8.4 | 3.80 | 8.25 | 2.54 |
| 800 | Al–Y | 3.12 | 7.2 | 3.85 | 8.35 | 2.57 |
| 1050 | Al–Y | 3.08 | 6.4 | 4.00 | 8.63 | 2.66 |
| 1300 | Al–Y | 3.08 | 5.5 | 4.55 | 9.90 | 3.05 |
| 300 | Sr–Sr | 3.83 | 12.6 | 4.80 | 7.34 | 7.34 |
| 300 | Sr–Y | 3.88 | 2.1 | 4.80 | 4.70 | 1.09 |
| 550 | Sr–Y | 3.93 | 1.7 | 4.85 | 4.71 | 1.09 |
| 800 | Sr–Y | 3.78 | 1.6 | 4.95 | 4.80 | 1.11 |
| 1050 | Sr–Y | 3.83 | 1.3 | 4.85 | 4.60 | 1.06 |
| 1300 | Sr–Y | 3.93 | 1.3 | 5.35 | 5.33 | 1.23 |
| 300 | Y–Y | 3.62 | 6.9 | 4.70 | 9.64 | 9.64 |
| 550 | Y–Y | 3.62 | 5.6 | 4.60 | 9.52 | 9.52 |
| 800 | Y–Y | 3.58 | 4.9 | 4.60 | 9.51 | 9.51 |
| 1050 | Y–Y | 3.58 | 4.3 | 4.60 | 9.51 | 9.51 |
| 1300 | Y–Y | 3.58 | 3.9 | 4.60 | 9.50 | 9.50 |

### Vibrational spectra

Each element's spectrum is the power of the Fourier transform of its velocities, in overlapping windows of 4 ps, with the frequencies corrected for the time step. For comparison the 720 harmonic modes of the same box were found at 0 K by finite displacements, up to 8.1 THz, and none is imaginary beyond 0.3i THz. The difference between the two is from expansion and anharmonic motion.

The spectrum of Al in 1/THz, smoothed by a Gaussian of σ = 0.15 THz, up to 9.1 THz and without the empty rows:

| THz | Harmonic | 300 K | 550 K | 800 K | 1050 K | 1300 K |
| --- | --- | --- | --- | --- | --- | --- |
| 0.12 | 0.012 | 0.001 | 0.001 | 0.001 | 0.001 | 0.001 |
| 0.38 | 0.008 | 0.005 | 0.005 | 0.003 | 0.004 | 0.004 |
| 0.62 | 0.008 | 0.010 | 0.012 | 0.010 | 0.013 | 0.012 |
| 0.88 | 0.010 | 0.015 | 0.018 | 0.021 | 0.023 | 0.024 |
| 1.12 | 0.028 | 0.028 | 0.030 | 0.035 | 0.037 | 0.039 |
| 1.38 | 0.047 | 0.046 | 0.048 | 0.049 | 0.051 | 0.051 |
| 1.62 | 0.042 | 0.053 | 0.055 | 0.056 | 0.060 | 0.060 |
| 1.88 | 0.042 | 0.057 | 0.055 | 0.060 | 0.063 | 0.065 |
| 2.12 | 0.057 | 0.064 | 0.059 | 0.064 | 0.064 | 0.065 |
| 2.38 | 0.064 | 0.064 | 0.062 | 0.063 | 0.065 | 0.063 |
| 2.62 | 0.060 | 0.061 | 0.058 | 0.059 | 0.060 | 0.061 |
| 2.88 | 0.053 | 0.055 | 0.052 | 0.052 | 0.055 | 0.057 |
| 3.12 | 0.040 | 0.050 | 0.050 | 0.050 | 0.054 | 0.057 |
| 3.38 | 0.044 | 0.048 | 0.050 | 0.050 | 0.052 | 0.057 |
| 3.62 | 0.044 | 0.042 | 0.045 | 0.046 | 0.049 | 0.055 |
| 3.88 | 0.032 | 0.034 | 0.037 | 0.039 | 0.043 | 0.051 |
| 4.12 | 0.024 | 0.027 | 0.030 | 0.034 | 0.038 | 0.048 |
| 4.38 | 0.013 | 0.019 | 0.025 | 0.032 | 0.038 | 0.049 |
| 4.62 | 0.003 | 0.014 | 0.023 | 0.034 | 0.043 | 0.059 |
| 4.88 | 0.000 | 0.014 | 0.026 | 0.039 | 0.054 | 0.077 |
| 5.12 | 0.000 | 0.018 | 0.035 | 0.050 | 0.074 | 0.104 |
| 5.38 | 0.000 | 0.027 | 0.053 | 0.077 | 0.109 | 0.143 |
| 5.62 | 0.000 | 0.052 | 0.103 | 0.129 | 0.167 | 0.209 |
| 5.88 | 0.029 | 0.137 | 0.197 | 0.216 | 0.259 | 0.298 |
| 6.12 | 0.243 | 0.242 | 0.299 | 0.338 | 0.366 | 0.373 |
| 6.38 | 0.261 | 0.385 | 0.447 | 0.489 | 0.443 | 0.397 |
| 6.62 | 0.545 | 0.650 | 0.609 | 0.541 | 0.440 | 0.353 |
| 6.88 | 1.003 | 0.720 | 0.558 | 0.428 | 0.355 | 0.272 |
| 7.12 | 0.633 | 0.468 | 0.344 | 0.279 | 0.244 | 0.194 |
| 7.38 | 0.319 | 0.232 | 0.191 | 0.172 | 0.153 | 0.134 |
| 7.62 | 0.174 | 0.124 | 0.113 | 0.108 | 0.098 | 0.098 |
| 7.88 | 0.071 | 0.070 | 0.067 | 0.070 | 0.069 | 0.077 |
| 8.12 | 0.077 | 0.039 | 0.044 | 0.049 | 0.056 | 0.062 |
| 8.38 | 0.011 | 0.022 | 0.032 | 0.040 | 0.046 | 0.050 |
| 8.62 | 0.000 | 0.016 | 0.025 | 0.034 | 0.039 | 0.043 |
| 8.88 | 0.000 | 0.013 | 0.021 | 0.029 | 0.033 | 0.037 |
| 9.12 | 0.000 | 0.012 | 0.019 | 0.025 | 0.029 | 0.031 |

The spectrum of Sr in 1/THz, smoothed by a Gaussian of σ = 0.15 THz, up to 9.1 THz and without the empty rows:

| THz | Harmonic | 300 K | 550 K | 800 K | 1050 K | 1300 K |
| --- | --- | --- | --- | --- | --- | --- |
| 0.12 | 0.013 | 0.005 | 0.008 | 0.015 | 0.012 | 0.020 |
| 0.38 | 0.039 | 0.025 | 0.039 | 0.051 | 0.047 | 0.076 |
| 0.62 | 0.055 | 0.079 | 0.113 | 0.124 | 0.127 | 0.173 |
| 0.88 | 0.179 | 0.163 | 0.194 | 0.209 | 0.216 | 0.238 |
| 1.12 | 0.205 | 0.206 | 0.227 | 0.239 | 0.249 | 0.255 |
| 1.38 | 0.225 | 0.221 | 0.261 | 0.253 | 0.266 | 0.273 |
| 1.62 | 0.246 | 0.264 | 0.318 | 0.290 | 0.303 | 0.295 |
| 1.88 | 0.296 | 0.350 | 0.340 | 0.310 | 0.314 | 0.309 |
| 2.12 | 0.381 | 0.376 | 0.329 | 0.317 | 0.316 | 0.330 |
| 2.38 | 0.317 | 0.315 | 0.326 | 0.349 | 0.357 | 0.368 |
| 2.62 | 0.316 | 0.331 | 0.355 | 0.390 | 0.381 | 0.383 |
| 2.88 | 0.397 | 0.382 | 0.375 | 0.368 | 0.346 | 0.331 |
| 3.12 | 0.351 | 0.355 | 0.339 | 0.306 | 0.287 | 0.258 |
| 3.38 | 0.326 | 0.279 | 0.254 | 0.246 | 0.242 | 0.226 |
| 3.62 | 0.230 | 0.219 | 0.187 | 0.195 | 0.206 | 0.181 |
| 3.88 | 0.181 | 0.193 | 0.146 | 0.142 | 0.142 | 0.105 |
| 4.12 | 0.151 | 0.136 | 0.087 | 0.083 | 0.072 | 0.055 |
| 4.38 | 0.067 | 0.057 | 0.041 | 0.042 | 0.036 | 0.034 |
| 4.62 | 0.015 | 0.017 | 0.020 | 0.021 | 0.021 | 0.023 |
| 4.88 | 0.001 | 0.006 | 0.010 | 0.013 | 0.014 | 0.016 |
| 5.12 | 0.000 | 0.004 | 0.007 | 0.009 | 0.010 | 0.011 |
| 5.38 | 0.000 | 0.003 | 0.005 | 0.006 | 0.008 | 0.008 |
| 5.62 | 0.000 | 0.002 | 0.004 | 0.004 | 0.006 | 0.006 |
| 5.88 | 0.000 | 0.001 | 0.003 | 0.003 | 0.004 | 0.004 |
| 6.12 | 0.000 | 0.001 | 0.002 | 0.002 | 0.003 | 0.003 |
| 6.38 | 0.000 | 0.001 | 0.001 | 0.002 | 0.002 | 0.002 |
| 6.62 | 0.000 | 0.001 | 0.001 | 0.001 | 0.002 | 0.002 |
| 6.88 | 0.000 | 0.000 | 0.001 | 0.001 | 0.001 | 0.001 |
| 7.12 | 0.000 | 0.000 | 0.000 | 0.001 | 0.001 | 0.001 |
| 7.38 | 0.000 | 0.000 | 0.000 | 0.000 | 0.001 | 0.001 |

The spectrum of Y in 1/THz, smoothed by a Gaussian of σ = 0.15 THz, up to 9.1 THz and without the empty rows:

| THz | Harmonic | 300 K | 550 K | 800 K | 1050 K | 1300 K |
| --- | --- | --- | --- | --- | --- | --- |
| 0.12 | 0.016 | 0.001 | 0.002 | 0.001 | 0.002 | 0.003 |
| 0.38 | 0.007 | 0.006 | 0.010 | 0.006 | 0.010 | 0.011 |
| 0.62 | 0.012 | 0.017 | 0.027 | 0.021 | 0.030 | 0.030 |
| 0.88 | 0.028 | 0.028 | 0.041 | 0.044 | 0.055 | 0.061 |
| 1.12 | 0.046 | 0.051 | 0.069 | 0.080 | 0.090 | 0.103 |
| 1.38 | 0.096 | 0.099 | 0.123 | 0.128 | 0.137 | 0.149 |
| 1.62 | 0.122 | 0.145 | 0.163 | 0.169 | 0.183 | 0.198 |
| 1.88 | 0.150 | 0.188 | 0.186 | 0.212 | 0.227 | 0.247 |
| 2.12 | 0.204 | 0.234 | 0.239 | 0.264 | 0.271 | 0.282 |
| 2.38 | 0.278 | 0.278 | 0.293 | 0.305 | 0.311 | 0.307 |
| 2.62 | 0.326 | 0.319 | 0.318 | 0.320 | 0.329 | 0.331 |
| 2.88 | 0.343 | 0.347 | 0.337 | 0.321 | 0.336 | 0.337 |
| 3.12 | 0.301 | 0.358 | 0.359 | 0.331 | 0.339 | 0.332 |
| 3.38 | 0.355 | 0.363 | 0.356 | 0.344 | 0.331 | 0.328 |
| 3.62 | 0.392 | 0.353 | 0.331 | 0.339 | 0.319 | 0.310 |
| 3.88 | 0.362 | 0.346 | 0.323 | 0.318 | 0.287 | 0.264 |
| 4.12 | 0.377 | 0.319 | 0.283 | 0.256 | 0.214 | 0.186 |
| 4.38 | 0.290 | 0.209 | 0.174 | 0.152 | 0.129 | 0.112 |
| 4.62 | 0.085 | 0.082 | 0.074 | 0.071 | 0.071 | 0.068 |
| 4.88 | 0.003 | 0.024 | 0.033 | 0.038 | 0.043 | 0.047 |
| 5.12 | 0.000 | 0.012 | 0.020 | 0.026 | 0.030 | 0.035 |
| 5.38 | 0.000 | 0.009 | 0.016 | 0.021 | 0.025 | 0.030 |
| 5.62 | 0.000 | 0.009 | 0.016 | 0.020 | 0.024 | 0.028 |
| 5.88 | 0.003 | 0.013 | 0.019 | 0.022 | 0.026 | 0.030 |
| 6.12 | 0.022 | 0.019 | 0.024 | 0.027 | 0.029 | 0.031 |
| 6.38 | 0.018 | 0.025 | 0.030 | 0.033 | 0.031 | 0.029 |
| 6.62 | 0.028 | 0.037 | 0.036 | 0.033 | 0.028 | 0.024 |
| 6.88 | 0.056 | 0.039 | 0.031 | 0.026 | 0.022 | 0.018 |
| 7.12 | 0.032 | 0.025 | 0.020 | 0.017 | 0.016 | 0.013 |
| 7.38 | 0.017 | 0.013 | 0.012 | 0.011 | 0.010 | 0.009 |
| 7.62 | 0.010 | 0.008 | 0.008 | 0.007 | 0.007 | 0.007 |
| 7.88 | 0.004 | 0.005 | 0.005 | 0.005 | 0.005 | 0.006 |
| 8.12 | 0.005 | 0.003 | 0.003 | 0.004 | 0.004 | 0.005 |
| 8.38 | 0.001 | 0.002 | 0.002 | 0.003 | 0.003 | 0.004 |
| 8.62 | 0.000 | 0.001 | 0.002 | 0.002 | 0.003 | 0.003 |
| 8.88 | 0.000 | 0.001 | 0.001 | 0.002 | 0.002 | 0.003 |
| 9.12 | 0.000 | 0.001 | 0.001 | 0.002 | 0.002 | 0.002 |

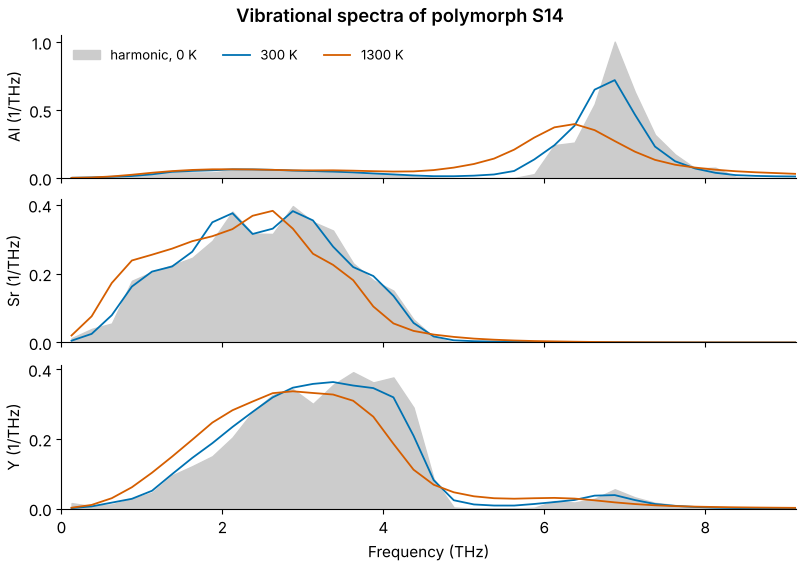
Each element's vibrational spectrum in polymorph S14, from its velocities at 300 and 1300 K, over the harmonic spectrum of the same box at 0 K (grey). Each curve has an area of 1.

Each element's mean frequency is the first moment of its spectrum before smoothing, from 0.2 THz to a quarter above the highest harmonic mode. Broad tails count in it, so it can rise while the peaks fall. The table has it in THz, with the error from the scatter between parts of the run, and its change from the harmonic one.

| Element | Harmonic | 300 K | 550 K | 800 K | 1050 K | 1300 K |
| --- | --- | --- | --- | --- | --- | --- |
| Al | 6.22 | 6.07 ± 0.02 (−2.3%) | 5.99 ± 0.03 (−3.6%) | 5.93 ± 0.02 (−4.6%) | 5.84 ± 0.02 (−6.1%) | 5.74 ± 0.03 (−7.7%) |
| Sr | 2.49 | 2.49 ± 0.04 (−0.1%) | 2.37 ± 0.03 (−4.6%) | 2.36 ± 0.04 (−5.0%) | 2.35 ± 0.04 (−5.6%) | 2.26 ± 0.03 (−9.1%) |
| Y | 3.29 | 3.25 ± 0.01 (−1.3%) | 3.19 ± 0.01 (−3.0%) | 3.17 ± 0.02 (−3.7%) | 3.11 ± 0.02 (−5.6%) | 3.06 ± 0.01 (−7.0%) |
